# Simulated properties of Ce3Sc5Al8O24, polymorph F3

The nominal charges in Ce3Sc5Al8O24 are Ce +3, Sc +3, Al +3 and O -2. A structure search gave the polymorphs and their orderings their names. “The learned potential” is the interatomic potential of that search. Our DFT code, like VASP, is a plane-wave DFT code. r²SCAN+EpsX is a hybrid whose share of exact exchange is set by the crystal's calculated ε∞. These logs supplement a report on the compound, whose other calculations supply the inputs that aren't derived here.

F3-1, one ordering of polymorph F3, as relaxed in r²SCAN+rVV10 with no U, in fractional coordinates:
P1; a 7.256, b 7.394, c 7.426, α 90.0, β 90.0, γ 90.0
Ce 0.415 0.749 0.769
Ce 0.920 0.251 0.267
Ce 0.408 0.758 0.270
Sc 0.921 0.746 0.195
Sc 0.920 0.819 0.763
Sc 0.413 0.244 0.687
Sc 0.860 0.254 0.766
Sc 0.419 0.312 0.261
Al 0.680 0.508 0.518
Al 0.669 0.492 0.010
Al 0.163 0.000 0.515
Al 0.154 0.502 0.525
Al 0.661 0.010 0.020
Al 0.672 0.996 0.508
Al 0.166 0.484 0.999
Al 0.175 0.018 0.010
O 0.213 0.045 0.765
O 0.418 0.951 0.034
O 0.226 0.448 0.762
O 0.917 0.045 0.568
O 0.115 0.743 0.968
O 0.706 0.750 0.582
O 0.418 0.530 0.054
O 0.717 0.547 0.267
O 0.420 0.524 0.482
O 0.622 0.246 0.465
O 0.721 0.746 0.967
O 0.719 0.946 0.265
O 0.917 0.433 0.558
O 0.118 0.545 0.269
O 0.918 0.042 0.967
O 0.209 0.250 0.083
O 0.218 0.247 0.463
O 0.632 0.249 0.084
O 0.129 0.749 0.577
O 0.633 0.059 0.768
O 0.117 0.949 0.265
O 0.917 0.435 0.977
O 0.419 0.964 0.502
O 0.625 0.436 0.766
Ce has 7 or 12 O at 2.26–2.78 Å (uncounted ones from 2.73); Sc has 6 or 7 O at 2.07–2.48 Å (uncounted ones from 2.57); Al has 6 O at 1.81–2.10 Å.
By those neighbours, the Ce polyhedra share corners and edges with one another and form a three-dimensional network; the Sc polyhedra share edges with one another and form isolated groups; the Al polyhedra share corners with one another and form a three-dimensional network. All the bonds between cations and anions together form a three-dimensional network.

A calculation below may use another cell or other axes, or relax the structure again.

## Magnetism of Ce3Sc5Al8O24, polymorph F3

These runs look for the magnetic ground state. They fix a Hubbard U, try several fillings of the open shells, and go on to compare spin orders where there are any to compare.

Starting structure, polymorph F3 (state F3-2), as r²SCAN+rVV10 relaxed it
atoms  volume (Å³ an atom)
40     9.961

Our DFT code, linear response in r²SCAN+U, polymorph F3, in a first state, with U in = Ce 4.0 eV, cell repeated 1×1×1
Crystal: 40 atoms, lattice volume = 398.447 Å³
The response gave no U.

Mean energy of the shell's filled levels (eV), polymorph F3, and the U at which r²SCAN+U meets HSE06: U in + (HSE06 − at U in) / (at U in + 1 − at U in)
element  measured from                      HSE06  at U in  at U in + 1  U (eV)
Ce       the mean of the filled O p levels  4.157  2.877    2.408        1.27

Our DFT code, linear response in r²SCAN+U, polymorph F3, in the lowest state of an earlier search, with U in = Ce 1.27 eV, cell repeated 1×1×1
Crystal: 40 atoms, lattice volume = 398.447 Å³
Ce (atom 37 and its equivalents): n₀ = 1.2135, χ₀ = -0.0578 eV⁻¹, χ = -0.0462 eV⁻¹, U = 4.332 eV
Ce (atom 38 and its equivalents): n₀ = 1.2099, χ₀ = -0.0583 eV⁻¹, χ = -0.0465 eV⁻¹, U = 4.347 eV
Ce (atom 39 and its equivalents): n₀ = 1.2575, χ₀ = -0.0710 eV⁻¹, χ = -0.0535 eV⁻¹, U = 4.596 eV

Our DFT code, linear response in r²SCAN+U, polymorph F3, in the lowest state of an earlier search, with U in = Ce 4.42 eV, cell repeated 1×1×1
Crystal: 40 atoms, lattice volume = 398.447 Å³
Ce (atom 37 and its equivalents): n₀ = 1.1559, χ₀ = -0.0353 eV⁻¹, χ = -0.0312 eV⁻¹, U = 3.658 eV
Ce (atom 38 and its equivalents): n₀ = 1.1521, χ₀ = -0.0351 eV⁻¹, χ = -0.0311 eV⁻¹, U = 3.659 eV
Ce (atom 39 and its equivalents): n₀ = 1.1955, χ₀ = -0.0429 eV⁻¹, χ = -0.0369 eV⁻¹, U = 3.824 eV

Our DFT code, linear response in r²SCAN+U, polymorph F3, in the lowest state of the search below, with U in = Ce 3.71 eV, cell repeated 1×1×1
Crystal: 40 atoms, lattice volume = 398.447 Å³
Ce (atom 37 and its equivalents): n₀ = 1.1671, χ₀ = -0.0392 eV⁻¹, χ = -0.0341 eV⁻¹, U = 3.806 eV
Ce (atom 38 and its equivalents): n₀ = 1.1633, χ₀ = -0.0391 eV⁻¹, χ = -0.0341 eV⁻¹, U = 3.802 eV
Ce (atom 39 and its equivalents): n₀ = 1.2082, χ₀ = -0.0475 eV⁻¹, χ = -0.0400 eV⁻¹, U = 3.959 eV

U by element, polymorph F3. The U used comes from the state before the last search, as the mean over that element's sites, and the last column is how far it moves when recalculated in that search's lowest state
element  U used (eV)  from             change (eV)
Ce       3.71         linear response  0.15

Occupation-matrix control in r²SCAN+U, polymorph F3, Ce with 1 electrons: 11 of 11 starts converged (its two orbital bases give 11 distinct high-spin fillings), and the lowest 10 are listed.

start                above lowest (eV an ion)  gap (eV)  moments (μB)
↑ yz2, ↓ none        0.0000                    3.13      Ce |m| 0.93 to 0.95
↑ xyz, ↓ none        0.0001                    3.12      Ce |m| 0.93 to 0.95
↑ x(y2-z2), ↓ none   0.0056                    3.11      Ce |m| 0.93 to 0.95
↑ xz2, ↓ none        0.0057                    3.12      Ce |m| 0.93 to 0.95
↑ y(z2-x2), ↓ none   0.0099                    3.13      Ce |m| 0.93 to 0.95
↑ y(3x2-y2), ↓ none  0.0102                    3.11      Ce |m| 0.93 to 0.95
↑ y3, ↓ none         0.0150                    3.11      Ce |m| 0.93 to 0.95
↑ z3, ↓ none         0.0151                    3.13      Ce |m| 0.93 to 0.95
↑ x(x2-3y2), ↓ none  0.0151                    3.14      Ce |m| 0.93 to 0.95
↑ x3, ↓ none         0.0154                    3.12      Ce |m| 0.93 to 0.95

The routes to the ground state at that U, polymorph F3. Each is named for its start, which the run is free to leave. The fillings tried have the nominal charge's count of electrons, or one within an electron of it. Where none of them beat the state that the search began with, an element's lowest filling is that state's
route                          E (eV)         gap (eV)  moments (μB)
lowest of all                  -48518.50276   3.13      Ce +0.95,+0.95,+0.93
each element's lowest filling  -48518.50276   3.13      Ce +0.95,+0.95,+0.93
Our code's search              -48518.48824   3.129     Ce +0.95,+0.95,+0.93
U-ramping                      not converged            none

Unlike fillings after relaxation of the cell and atoms in r²SCAN+U+D4, polymorph F3. The spin orders are calculated on filling 1
state      atoms  volume (Å³ an atom)  space group  E (eV)        gap (eV)  moments (μB)
filling 1  40     9.996                P1           -48522.77794  3.181     Ce +0.95,+0.95,+0.93
filling 2  40     9.997                P1           -48522.76226  3.158     Ce +0.95,+0.95,+0.93

The primitive cell to which the supercells and wavevectors below refer, and its spins, polymorph F3
a =   7.2549  -0.0005   0.0013  (Å; length 7.255)
b =  -0.0025   7.4048  -0.0003  (Å; length 7.405)
c =  -0.0037  -0.0097   7.4433  (Å; length 7.443)
element  fractional position   moment (μB)
Ce       0.5044 0.9988 0.4962  +0.95
Ce       0.0095 0.4967 0.9950  +0.95
Ce       0.0186 0.5055 0.4938  +0.93

Collinear spin orders in r²SCAN+U, polymorph F3, with the occupation matrices held (which in tests changed such energies by up to about a third): the lowest 14 of 20, each against parallel spins in its own supercell (rows of the matrix on the primitive cell)
supercell    spins   above parallel (meV a primitive cell)  gap (eV)
100/010/001  udd     -0.081                                 3.18
110/020/001  uddduu  -0.063                                 3.21
200/010/001  uddduu  -0.056                                 3.21
100/020/001  uddduu  -0.055                                 3.19
200/010/001  uuuddd  -0.047                                 3.21
101/010/002  uudddu  -0.042                                 3.21
110/020/001  uuuddd  -0.041                                 3.21
100/020/001  uuuddd  -0.031                                 3.19
200/010/001  ududuu  -0.021                                 3.18
110/020/001  ududuu  -0.021                                 3.18
110/020/001  uuuddu  -0.020                                 3.18
110/020/001  uudddu  -0.017                                 3.21
200/010/001  uuuddu  -0.016                                 3.18
100/020/001  uudddu  -0.007                                 3.19

The order that is called the lowest from here on, polymorph F3
udd in 100/010/001

Heisenberg fit, E = −Σ J s·s′ over pairs of unit spins within 7.0 Å, polymorph F3: 20 orders, rms energy 0.036 meV, rms miss of an order that is left out 0.011 meV
pair   distance (Å)  pairs a cell  J (meV)  error (meV)
Ce–Ce  3.71–3.73     2             0.011    0.001
Ce–Ce  5.07–5.07     1             -0.012   0.002
Ce–Ce  5.15–5.15     1             -0.002   0.002
Ce–Ce  5.22–5.22     1             -0.005   0.002
Ce–Ce  5.29–5.29     1             -0.004   0.002
Ce–Ce  6.34–6.36     2             -0.003   0.001
Ce–Ce  6.37–6.38     3             -0.003   0.001
Ce–Ce  6.40–6.41     3             -0.002   0.001

Our DFT code, HSE06, polymorph F3, the lowest order, run in supercell 101/010/002
Crystal: 80 atoms, lattice volume = 799.719 Å³
Magnetization: -2.0000 μB (258.0000 up, 260.0000 down)
Absolute magnetization: 6.3386 μB (∫|ρ↑−ρ↓|, with the PAW one-centre terms)
E sigma→0 (E₀):  -96813.971657 eV

Our DFT code, HSE06, polymorph F3, a rival (uudddu in 101/010/002), run in supercell 101/010/002
Crystal: 80 atoms, lattice volume = 799.719 Å³
Magnetization: 0.0000 μB (259.0000 up, 259.0000 down)
Absolute magnetization: 6.3360 μB (∫|ρ↑−ρ↓|, with the PAW one-centre terms)
E sigma→0 (E₀):  -96813.971435 eV

That rival above the lowest order, polymorph F3. It is the closest among the orders that fit one supercell with the lowest, kept their moments before the hybrid and differ from it in the fitted pairs' alignments. The hybrid's difference is rounded to a hundredth of a meV
functional  meV a primitive cell
r²SCAN+U    0.039
HSE06       0.110
other orders that lie below that rival in r²SCAN+U and weren't run in HSE06: 4, the nearest within 0.018 meV of the lowest

No Monte Carlo for polymorph F3, as the fit doesn't determine the couplings: the orders' rms energy is under a tenth of a meV
range of the orders' energies, a spin, over k_B (K): 0.373

The lowest order after its own relaxation in r²SCAN+U+D4, polymorph F3
state         atoms  volume (Å³ an atom)  space group  E (eV)        gap (eV)  moments (μB)
lowest order  40     9.996                P1           -48522.77802  3.181     Ce +0.95,-0.95,-0.93



Our DFT code, the run with spin–orbit coupling, polymorph F3. Fully relativistic potentials give this energy a zero of its own.
r²SCAN+U gives a shell that isn't half full too little orbital moment, in an f shell by several times, so its orbital and total moments here are unreliable
Magnetization: |M| = 0.9919 μB,  M = (-0.9919, +0.0000, +0.0004) μB
E sigma→0 (E₀):  -48469.284800 eV
--- Hubbard shell moments (per corrected site; Tr N in electrons; μ in μ_B) ---
  shell 0 (Ce): Tr N=1.1648  μ_S=(+0.9880, -0.0001, +0.0004)  μ_L=(-0.1872, -0.0001, -0.0004)  μ=(+0.8008, -0.0001, +0.0000)
  shell 1 (Ce): Tr N=1.1615  μ_S=(-0.9881, -0.0000, -0.0000)  μ_L=(+0.1911, -0.0006, +0.0002)  μ=(-0.7971, -0.0006, +0.0001)
  shell 2 (Ce): Tr N=1.1979  μ_S=(-0.9854, +0.0001, +0.0000)  μ_L=(+0.2091, -0.0008, -0.0005)  μ=(-0.7763, -0.0007, -0.0004)

Our DFT code, high-frequency dielectric tensor by linear response in HSE06, polymorph F3, and the hybrid's share of exact exchange
  3.987    0.003    0.001
  0.004    3.913    0.007
  0.001    0.007    3.949
3 / trace = 3 / 11.848 = 0.253
Our DFT code warned that the k-mesh looks too coarse for this response.

On the structure relaxed in r2SCAN+EpsX+D4, polymorph F3 (40 atoms, P1, 9.788 Å³ an atom). The gaps are between the points of a coarse k-mesh, and so are upper limits
method and order                E (eV)        gap (eV)  net moment (μB)  moments (μB)
r2SCAN+EpsX+D4, lowest order    -48510.57492  4.636     -1.0             Ce +0.95,-0.95,-0.93
r2SCAN+EpsX+D4, parallel spins  -48510.57484  4.635     3.0              Ce +0.95,+0.95,+0.93
HSE06+D4, lowest order          -48417.39501  3.31      -1.0             Ce +0.95,-0.95,-0.92

The lowest order's own cell after that relaxation, and its moments over 0.3 μB, polymorph F3
a =   7.2084  -0.0001   0.0020  (Å; length 7.208)
b =  -0.0021   7.3507   0.0007  (Å; length 7.351)
c =  -0.0031  -0.0086   7.3887  (Å; length 7.389)
element  fractional position   moment (μB)
Ce       0.5045 0.9984 0.4962  +0.95
Ce       0.0095 0.4964 0.9950  -0.95
Ce       0.0174 0.5054 0.4936  -0.93

### Limits

An order is the lowest only among the collinear ones that were tried, and on the one state of the open shells that they started from. Any temperature is for classical spins with fitted couplings. For an open f shell that isn't half filled, those leave out the shell's large anisotropy, and the temperature is no prediction.

## Charges and bonding of Ce3Sc5Al8O24 in polymorph F3

Values are for ordering F3-2 (P1) alone. It stands for 100% of this polymorph's weight at 300 K, which includes any orderings that have no DFT of their own or relax to nearly the same structure.

Bader's analysis divides space at the surfaces across which the electron density has no gradient, so that each nucleus has a basin. The basins were found in the density of all electrons, rebuilt from the projector-augmented waves, with the weights of Yu and Trinkle in critic2. The smooth valence density was then added up in them, since a grid can't resolve the cusps at the nuclei.

The cell has 40 atoms, and these vectors in Å, which fix the axes x, y and z and all fractional coordinates: a₁ = (7.2562, -0.0016, 0.0034); a₂ = (-0.0037, 7.3940, 0.0014); a₃ = (-0.0016, -0.0080, 7.4264). The density is that of r²SCAN+rVV10 in VASP at 600 eV, on a 3×3×3 mesh of k-points, and is tabulated on a grid of 128×128×128 points. A Hubbard U − J of 4.3 eV on the f shell of Ce is added, as calculated in VASP for this composition, chosen within the range tried to match HSE06's gap, and the structure is kept as it was relaxed, without a U and with the relaxation's own spins. The spins are in the lowest collinear order that was found for a cell of 40 atoms, with opposed sublattices.

```
       N       E                     dE             d eps       ncg     rms          rms(c)
DAV:   1    -0.493915518152E+03   -0.49392E+03   -0.66276E-04 10728   0.173E-01    0.186E-02
DAV:   2    -0.493915526435E+03   -0.82830E-05   -0.67607E-05  8984   0.777E-02    0.193E-02
DAV:   3    -0.493915529424E+03   -0.29890E-05   -0.26958E-05  8960   0.536E-02    0.213E-02
DAV:   4    -0.493915532831E+03   -0.34065E-05   -0.17713E-05  8960   0.416E-02    0.235E-02
DAV:   5    -0.493915536246E+03   -0.34153E-05   -0.13089E-05  8312   0.365E-02
   1 F= -.49391554E+03 E0= -.49391554E+03  d E =-.850612E-38  mag=    -1.0000
```

This is critic2's table, with the atoms in order of atomic number. Volumes are in bohr³, each of 0.14818 Å³. The last column has the valence electrons in each basin, and the columns cp, ncp and mult, which label the sites, aren't used. Nor are Pop and Lap, the sums of the whole density and its Laplacian, which the cusps spoil.

```
* Integrated atomic properties
# Integrable properties 1 to 4
# Id   cp   ncp   Name  Z   mult     Volume            Pop             Lap          electrons
  1    1    1      O    8   --   8.50899849E+01  9.56760533E+00 -8.74742564E-02  7.55748045E+00
  2    2    2      O    8   --   8.19199610E+01  9.58098489E+00  6.03347298E-02  7.55051753E+00
  3    3    3      O    8   --   8.30340531E+01  9.59952610E+00 -2.17970768E-01  7.55710857E+00
  4    4    4      O    8   --   8.27214087E+01  9.57417734E+00 -2.01002556E-01  7.56088188E+00
  5    5    5      O    8   --   7.63739178E+01  9.51547839E+00 -2.74413082E-02  7.52527649E+00
  6    6    6      O    8   --   8.02474753E+01  9.52723941E+00 -1.81567123E-01  7.53164421E+00
  7    7    7      O    8   --   7.36249038E+01  9.54394688E+00  1.23010603E-01  7.54201145E+00
  8    8    8      O    8   --   8.09076899E+01  9.53979423E+00 -4.56095441E-02  7.55377206E+00
  9    9    9      O    8   --   8.17603606E+01  9.56137316E+00  4.62443162E-02  7.54195950E+00
  10   10   10     O    8   --   7.67487121E+01  9.62608326E+00  2.16807393E-01  7.55370108E+00
  11   11   11     O    8   --   7.94702628E+01  9.53360282E+00  2.32512157E-02  7.53487008E+00
  12   12   12     O    8   --   8.06910975E+01  9.54789148E+00 -2.15318590E-01  7.54541319E+00
  13   13   13     O    8   --   8.00701966E+01  9.56169524E+00 -2.29310203E-01  7.55745127E+00
  14   14   14     O    8   --   8.19320313E+01  9.55166819E+00 -1.27839739E-01  7.54613734E+00
  15   15   15     O    8   --   7.58063371E+01  9.55376402E+00  5.80810173E-02  7.53201409E+00
  16   16   16     O    8   --   7.64884176E+01  9.55974915E+00 -9.67380005E-02  7.55400025E+00
  17   17   17     O    8   --   8.43350163E+01  9.56358361E+00 -3.72838149E-02  7.54963476E+00
  18   18   18     O    8   --   7.92954587E+01  9.52799165E+00 -2.02205558E-01  7.52235785E+00
  19   19   19     O    8   --   8.00063488E+01  9.66879309E+00 -4.27991713E-02  7.53620554E+00
  20   20   20     O    8   --   7.61569593E+01  9.55211083E+00  5.03528702E-02  7.54650702E+00
  21   21   21     O    8   --   7.74125523E+01  9.57806537E+00 -4.59711365E-02  7.55310824E+00
  22   22   22     O    8   --   8.43495441E+01  9.57783651E+00 -1.76885558E-01  7.55409548E+00
  23   23   23     O    8   --   7.71234367E+01  9.53309973E+00  1.55040007E-01  7.53116022E+00
  24   24   24     O    8   --   8.15737828E+01  9.57341830E+00  7.86125672E-02  7.55723114E+00
  25   25   25     Al   13  --   2.13193008E+01  1.03552785E+01  3.31258089E-02  4.80583120E-01
  26   26   26     Al   13  --   2.15823277E+01  1.02721057E+01  1.16550606E-01  4.80441890E-01
  27   27   27     Al   13  --   2.16185617E+01  1.03026078E+01  2.34258890E-01  4.78793195E-01
  28   28   28     Al   13  --   2.13148500E+01  1.04043190E+01  2.45478597E-02  4.82046335E-01
  29   29   29     Al   13  --   2.14458659E+01  1.05291224E+01  2.04270291E-01  4.81087687E-01
  30   30   30     Al   13  --   2.14056368E+01  1.02554597E+01  5.25224249E-02  4.80988951E-01
  31   31   31     Al   13  --   2.16633040E+01  1.04086425E+01  1.72448680E-01  4.79478768E-01
  32   32   32     Al   13  --   2.16478143E+01  1.04348292E+01  2.55656597E-01  4.80886949E-01
  33   33   33     Sc   21  --   5.81679799E+01  1.83621921E+01  3.73213911E-02  8.91081929E+00
  34   34   34     Sc   21  --   5.75557326E+01  1.91225239E+01 -1.29118431E-02  8.90140641E+00
  35   35   35     Sc   21  --   5.74413723E+01  1.87619598E+01 -8.68401642E-02  8.90412213E+00
  36   36   36     Sc   21  --   5.82093720E+01  1.84573073E+01  7.00191484E-02  8.90594576E+00
  37   37   37     Sc   21  --   5.85612156E+01  1.86941862E+01  1.12988021E-02  8.90256646E+00
  38   38   38     Ce   58  --   1.02430467E+02  5.36648754E+01  9.97985250E-03  9.83378815E+00
  39   39   39     Ce   58  --   1.04174633E+02  5.38741920E+01  1.30728338E-02  9.83802014E+00
  40   40   40     Ce   58  --   1.03173498E+02  5.43349783E+01 -1.16385715E-02  9.86448524E+00
------------------------------------------------------------------------------------------------
  Sum                            2.68885184E+03  5.67754059E+02 -6.07475112E-11  2.59000000E+02
```

critic2 took 9.6 s, reading the grids included, with 16 threads (AMD EPYC).

The basins hold 259.000 of the cell's 259 valence electrons, and fill 398.45 of its 398.45 Å³. An atom's charge is the valence count that the calculation gives it, less the electrons N in its basin. Its radius is that of a sphere of the basin's volume.

The moments are sums of VASP's spin density in soft-edged spheres round the atoms, as large as can be without overlapping (radii Ce 1.03 Å). They miss the spin between the spheres, so they can lie below VASP's projected moments.

| Site | Atoms | Fractional position | Valence | N | Charge (e) | Volume (Å³) | Radius (Å) | Moment in a sphere (μB) |
| --- | --- | --- | --- | --- | --- | --- | --- | --- |
| Ce1 | 1 | 0.504 0.998 0.496 | 12 | 9.834 | +2.166 | 15.18 | 1.54 | +0.93 |
| Ce2 | 1 | 0.009 0.496 0.995 | 12 | 9.838 | +2.162 | 15.44 | 1.54 | -0.93 |
| Ce3 | 1 | 0.017 0.505 0.494 | 12 | 9.864 | +2.136 | 15.29 | 1.54 | -0.93 |
| Sc1 | 1 | 0.005 0.059 0.502 | 11 | 8.911 | +2.089 | 8.62 | 1.27 | 0.00 |
| Sc2 | 1 | 0.564 0.001 0.998 | 11 | 8.901 | +2.099 | 8.53 | 1.27 | 0.00 |
| Sc3 | 1 | 0.011 0.991 0.077 | 11 | 8.904 | +2.096 | 8.51 | 1.27 | 0.00 |
| Sc4 | 1 | 0.505 0.566 0.000 | 11 | 8.906 | +2.094 | 8.63 | 1.27 | 0.00 |
| Sc5 | 1 | 0.503 0.493 0.569 | 11 | 8.903 | +2.097 | 8.68 | 1.27 | 0.00 |
| Al1 | 1 | 0.261 0.748 0.249 | 3 | 0.481 | +2.519 | 3.16 | 0.91 | 0.00 |
| Al2 | 1 | 0.744 0.255 0.246 | 3 | 0.480 | +2.520 | 3.20 | 0.91 | 0.00 |
| Al3 | 1 | 0.270 0.249 0.239 | 3 | 0.479 | +2.521 | 3.20 | 0.91 | 0.00 |
| Al4 | 1 | 0.753 0.743 0.256 | 3 | 0.482 | +2.518 | 3.16 | 0.91 | 0.00 |
| Al5 | 1 | 0.764 0.757 0.744 | 3 | 0.481 | +2.519 | 3.18 | 0.91 | 0.00 |
| Al6 | 1 | 0.755 0.239 0.753 | 3 | 0.481 | +2.519 | 3.17 | 0.91 | 0.00 |
| Al7 | 1 | 0.259 0.231 0.764 | 3 | 0.479 | +2.521 | 3.21 | 0.92 | 0.00 |
| Al8 | 1 | 0.249 0.765 0.753 | 3 | 0.481 | +2.519 | 3.21 | 0.91 | 0.00 |
| O1 | 1 | 0.718 0.497 0.182 | 6 | 7.558 | -1.558 | 12.61 | 1.44 | 0.00 |
| O2 | 1 | 0.211 0.792 0.999 | 6 | 7.551 | -1.551 | 12.14 | 1.43 | 0.00 |
| O3 | 1 | 0.508 0.180 0.206 | 6 | 7.557 | -1.557 | 12.30 | 1.43 | 0.00 |
| O4 | 1 | 0.706 0.693 0.499 | 6 | 7.561 | -1.561 | 12.26 | 1.43 | 0.00 |
| O5 | 1 | 0.206 0.994 0.301 | 6 | 7.525 | -1.525 | 11.32 | 1.39 | 0.00 |
| O6 | 1 | 0.306 0.292 0.495 | 6 | 7.532 | -1.532 | 11.89 | 1.42 | 0.00 |
| O7 | 1 | 0.004 0.271 0.282 | 6 | 7.542 | -1.542 | 10.91 | 1.38 | +0.01 |
| O8 | 1 | 0.707 0.294 0.497 | 6 | 7.554 | -1.554 | 11.99 | 1.42 | 0.00 |
| O9 | 1 | 0.308 0.696 0.499 | 6 | 7.542 | -1.542 | 12.12 | 1.42 | 0.00 |
| O10 | 1 | 0.506 0.789 0.797 | 6 | 7.554 | -1.554 | 11.37 | 1.40 | 0.00 |
| O11 | 1 | 0.799 0.183 0.998 | 6 | 7.535 | -1.535 | 11.78 | 1.41 | 0.00 |
| O12 | 1 | 0.792 0.996 0.680 | 6 | 7.545 | -1.545 | 11.96 | 1.42 | 0.00 |
| O13 | 1 | 0.007 0.699 0.729 | 6 | 7.558 | -1.558 | 11.87 | 1.41 | +0.01 |
| O14 | 1 | 0.216 0.997 0.680 | 6 | 7.546 | -1.546 | 12.14 | 1.43 | 0.00 |
| O15 | 1 | 0.802 0.993 0.299 | 6 | 7.532 | -1.532 | 11.23 | 1.39 | 0.00 |
| O16 | 1 | 0.005 0.711 0.261 | 6 | 7.554 | -1.554 | 11.33 | 1.39 | 0.00 |
| O17 | 1 | 0.295 0.496 0.187 | 6 | 7.550 | -1.550 | 12.50 | 1.44 | 0.00 |
| O18 | 1 | 0.309 0.490 0.796 | 6 | 7.522 | -1.522 | 11.75 | 1.41 | 0.00 |
| O19 | 1 | 0.704 0.493 0.797 | 6 | 7.536 | -1.536 | 11.86 | 1.41 | 0.00 |
| O20 | 1 | 0.006 0.277 0.709 | 6 | 7.546 | -1.546 | 11.29 | 1.39 | 0.00 |
| O21 | 1 | 0.507 0.793 0.196 | 6 | 7.553 | -1.553 | 11.47 | 1.40 | 0.00 |
| O22 | 1 | 0.199 0.195 0.001 | 6 | 7.554 | -1.554 | 12.50 | 1.44 | 0.00 |
| O23 | 1 | 0.791 0.806 0.995 | 6 | 7.531 | -1.531 | 11.43 | 1.40 | 0.00 |
| O24 | 1 | 0.507 0.182 0.786 | 6 | 7.557 | -1.557 | 12.09 | 1.42 | 0.00 |

For an error bar the charges were found again in r²SCAN+U with lighter settings: 500 eV, a 2×2×2 mesh, a grid of 100×108×108 points and no rVV10.

```
* Integrated atomic properties
# Integrable properties 1 to 4
# Id   cp   ncp   Name  Z   mult     Volume            Pop             Lap          electrons
  1    1    1      O    8   --   8.51400931E+01  9.56800040E+00 -2.30535410E-01  7.55843409E+00
  2    2    2      O    8   --   8.19128283E+01  9.57099018E+00 -2.75615100E-01  7.55136760E+00
  3    3    3      O    8   --   8.26973848E+01  9.55168471E+00  1.12596130E-01  7.55375675E+00
  4    4    4      O    8   --   8.27255195E+01  9.56975886E+00 -2.97052755E-01  7.56086773E+00
  5    5    5      O    8   --   7.63689985E+01  9.48159309E+00  5.76861782E-02  7.52598537E+00
  6    6    6      O    8   --   8.01851004E+01  9.47609438E+00 -5.02989982E-01  7.53097243E+00
  7    7    7      O    8   --   7.34864067E+01  9.50435656E+00 -3.78134225E-01  7.54035112E+00
  8    8    8      O    8   --   8.08619525E+01  9.54499701E+00 -1.53819832E-01  7.55342456E+00
  9    9    9      O    8   --   8.17851355E+01  9.58826484E+00 -2.92946789E-01  7.54221931E+00
  10   10   10     O    8   --   7.64824859E+01  9.55469825E+00  6.02225298E-02  7.55026089E+00
  11   11   11     O    8   --   7.94866172E+01  9.60207499E+00  1.15551349E-01  7.53538007E+00
  12   12   12     O    8   --   8.07861353E+01  9.51747083E+00 -2.18177590E-01  7.54670849E+00
  13   13   13     O    8   --   7.97872807E+01  9.53379204E+00 -5.02598900E-02  7.55506860E+00
  14   14   14     O    8   --   8.19926602E+01  9.50312590E+00 -2.84770173E-01  7.54683514E+00
  15   15   15     O    8   --   7.57966256E+01  9.53617170E+00  4.90181797E-03  7.53277939E+00
  16   16   16     O    8   --   7.62645266E+01  9.53350360E+00  2.04838099E-01  7.55106012E+00
  17   17   17     O    8   --   8.44117503E+01  9.51772160E+00 -4.46295195E-01  7.55094467E+00
  18   18   18     O    8   --   7.92594536E+01  9.77051669E+00  4.19990686E-02  7.52280808E+00
  19   19   19     O    8   --   8.00123603E+01  9.54841828E+00 -5.07973681E-02  7.53709920E+00
  20   20   20     O    8   --   7.59481689E+01  9.52751479E+00 -2.57341310E-01  7.54406540E+00
  21   21   21     O    8   --   7.71334826E+01  9.55035130E+00 -1.12727596E-01  7.55003091E+00
  22   22   22     O    8   --   8.44146186E+01  9.70428286E+00 -8.23358451E-03  7.55514198E+00
  23   23   23     O    8   --   7.71567419E+01  9.55106928E+00  9.05903525E-02  7.53284771E+00
  24   24   24     O    8   --   8.12923855E+01  9.55754600E+00  2.96973430E-01  7.55406557E+00
  25   25   25     Al   13  --   2.14225304E+01  1.07842334E+01  5.47168404E-01  4.82629280E-01
  26   26   26     Al   13  --   2.17010353E+01  1.00766368E+01  1.18922553E-02  4.82601689E-01
  27   27   27     Al   13  --   2.17318256E+01  1.10453901E+01  8.85313547E-01  4.81010553E-01
  28   28   28     Al   13  --   2.14309427E+01  1.02735013E+01  1.73376641E-01  4.84364104E-01
  29   29   29     Al   13  --   2.15658309E+01  1.01943615E+01  1.51116220E-01  4.83647940E-01
  30   30   30     Al   13  --   2.15246990E+01  1.01821586E+01  3.55362819E-02  4.83383484E-01
  31   31   31     Al   13  --   2.17825629E+01  1.04374861E+01  8.52617671E-02  4.81950554E-01
  32   32   32     Al   13  --   2.17643657E+01  1.03001881E+01  2.67672694E-01  4.83171041E-01
  33   33   33     Sc   21  --   5.81959273E+01  1.79528055E+01  2.91224881E-02  8.90790950E+00
  34   34   34     Sc   21  --   5.77772906E+01  1.84265135E+01  9.09001634E-02  8.90080917E+00
  35   35   35     Sc   21  --   5.73929361E+01  1.93718914E+01  1.49606438E-01  8.90042852E+00
  36   36   36     Sc   21  --   5.82152393E+01  1.86503082E+01  8.17643113E-02  8.90321837E+00
  37   37   37     Sc   21  --   5.85318558E+01  1.80963054E+01 -9.04997403E-03  8.89958156E+00
  38   38   38     Ce   58  --   1.02693106E+02  5.26755699E+01 -1.15487087E-02  9.83764224E+00
  39   39   39     Ce   58  --   1.04441897E+02  5.35721700E+01  8.97534894E-02  9.84076252E+00
  40   40   40     Ce   58  --   1.03291084E+02  5.27516603E+01 -3.54817340E-03  9.86441244E+00
------------------------------------------------------------------------------------------------
  Sum                            2.68885184E+03  5.64155178E+02 -2.88182091E-11  2.58999998E+02
```

critic2 took 3.2 s, reading the grids included, with 16 threads (Intel(R) Xeon(R) Processor).

Then they were found with those settings in the hybrid HSE06, with no U.

```
       N       E                     dE             d eps       ncg     rms          rms(c)
DAV:   1    -0.410908522083E+03   -0.41091E+03   -0.61052E+00  9136   0.141E+01    0.127E+01
DAV:   2    -0.410961152040E+03   -0.52630E-01   -0.58828E-01 10240   0.408E+00    0.137E+01
DAV:   3    -0.410936227296E+03    0.24925E-01   -0.94442E-02 10816   0.143E+00    0.117E+01
DAV:   4    -0.410928318318E+03    0.79090E-02   -0.23188E-02 10468   0.721E-01    0.904E+00
DAV:   5    -0.410925279148E+03    0.30392E-02   -0.34567E-03  6696   0.310E-01    0.682E+00
DAV:   6    -0.410924108117E+03    0.11710E-02   -0.31302E-03  6336   0.322E-01    0.512E+00
DAV:   7    -0.410923628356E+03    0.47976E-03   -0.94235E-04  5116   0.257E-01    0.384E+00
DAV:   8    -0.410923443560E+03    0.18480E-03   -0.91471E-04  4360   0.289E-01    0.287E+00
DAV:   9    -0.410923404538E+03    0.39022E-04   -0.83878E-04  4040   0.259E-01    0.215E+00
DAV:  10    -0.410923431049E+03   -0.26511E-04   -0.73173E-04  3740   0.265E-01    0.161E+00
DAV:  11    -0.410923480741E+03   -0.49692E-04   -0.60766E-04  3644   0.230E-01    0.120E+00
DAV:  12    -0.410923536144E+03   -0.55403E-04   -0.50055E-04  3644   0.218E-01    0.895E-01
DAV:  13    -0.410923586656E+03   -0.50512E-04   -0.37495E-04  3536   0.185E-01    0.666E-01
DAV:  14    -0.410923630899E+03   -0.44243E-04   -0.29329E-04  3524   0.169E-01
   1 F= -.41092363E+03 E0= -.41092363E+03  d E =-.326153E-40  mag=    -1.0000
```

```
* Integrated atomic properties
# Integrable properties 1 to 4
# Id   cp   ncp   Name  Z   mult     Volume            Pop             Lap          electrons
  1    1    1      O    8   --   8.52700512E+01  9.57630156E+00 -2.38015729E-01  7.56683161E+00
  2    2    2      O    8   --   8.20602749E+01  9.58172922E+00 -2.65169091E-01  7.56212020E+00
  3    3    3      O    8   --   8.27958608E+01  9.55974167E+00  9.94485678E-02  7.56193074E+00
  4    4    4      O    8   --   8.28511737E+01  9.57685231E+00 -2.94101462E-01  7.56800516E+00
  5    5    5      O    8   --   7.65320061E+01  9.49526872E+00  6.19298106E-02  7.53961788E+00
  6    6    6      O    8   --   8.03404893E+01  9.48676757E+00 -4.86390011E-01  7.54155215E+00
  7    7    7      O    8   --   7.36272745E+01  9.51297268E+00 -3.92919645E-01  7.54893459E+00
  8    8    8      O    8   --   8.09913752E+01  9.55380465E+00 -1.51591839E-01  7.56219638E+00
  9    9    9      O    8   --   8.19325289E+01  9.59693567E+00 -2.67958963E-01  7.55090309E+00
  10   10   10     O    8   --   7.66252672E+01  9.56709232E+00  5.31592651E-02  7.56266281E+00
  11   11   11     O    8   --   7.96424836E+01  9.61517949E+00  1.22430149E-01  7.54850821E+00
  12   12   12     O    8   --   8.09121559E+01  9.52700479E+00 -2.15783076E-01  7.55627934E+00
  13   13   13     O    8   --   7.98469578E+01  9.53548747E+00 -5.44947477E-02  7.55689903E+00
  14   14   14     O    8   --   8.21111977E+01  9.51187691E+00 -2.61961741E-01  7.55564546E+00
  15   15   15     O    8   --   7.59579574E+01  9.54999349E+00  8.13093334E-03  7.54654981E+00
  16   16   16     O    8   --   7.63598618E+01  9.53838822E+00  1.92443305E-01  7.55601401E+00
  17   17   17     O    8   --   8.45497031E+01  9.52659505E+00 -4.37167773E-01  7.55986529E+00
  18   18   18     O    8   --   7.94429615E+01  9.78471832E+00  4.77427820E-02  7.53703381E+00
  19   19   19     O    8   --   8.01856805E+01  9.56148985E+00 -4.73662001E-02  7.55013332E+00
  20   20   20     O    8   --   7.60637264E+01  9.53395135E+00 -2.60074465E-01  7.55056317E+00
  21   21   21     O    8   --   7.72583339E+01  9.56131755E+00 -1.18904888E-01  7.56105628E+00
  22   22   22     O    8   --   8.45447538E+01  9.71338949E+00  9.63515921E-03  7.56439286E+00
  23   23   23     O    8   --   7.73288639E+01  9.56583742E+00  1.04579028E-01  7.54756337E+00
  24   24   24     O    8   --   8.13963784E+01  9.56659116E+00  2.89876065E-01  7.56317706E+00
  25   25   25     Al   13  --   2.15193655E+01  1.07960772E+01  5.29378314E-01  4.93936432E-01
  26   26   26     Al   13  --   2.18017303E+01  1.00883331E+01  1.65010907E-02  4.93806012E-01
  27   27   27     Al   13  --   2.18337434E+01  1.10570780E+01  8.82592072E-01  4.92176519E-01
  28   28   28     Al   13  --   2.15276961E+01  1.02852774E+01  1.73550201E-01  4.95628240E-01
  29   29   29     Al   13  --   2.16653710E+01  1.02061365E+01  1.56088269E-01  4.94907577E-01
  30   30   30     Al   13  --   2.16252209E+01  1.01941500E+01  2.18659706E-02  4.94869290E-01
  31   31   31     Al   13  --   2.18831304E+01  1.04491029E+01  7.81105853E-02  4.93068578E-01
  32   32   32     Al   13  --   2.18631529E+01  1.03117072E+01  2.76110128E-01  4.94181251E-01
  33   33   33     Sc   21  --   5.76329968E+01  1.78948426E+01  3.09390933E-02  8.85040085E+00
  34   34   34     Sc   21  --   5.72170440E+01  1.83697018E+01  7.20299798E-02  8.84447422E+00
  35   35   35     Sc   21  --   5.68758323E+01  1.93152679E+01  1.27986006E-01  8.84418176E+00
  36   36   36     Sc   21  --   5.76571942E+01  1.85934060E+01  9.16477797E-02  8.84672320E+00
  37   37   37     Sc   21  --   5.79853108E+01  1.80393916E+01 -1.80250330E-02  8.84312191E+00
  38   38   38     Ce   58  --   1.02286249E+02  5.26610919E+01 -3.04128196E-02  9.82371787E+00
  39   39   39     Ce   58  --   1.04006163E+02  5.35557876E+01  9.82174339E-02  9.82488669E+00
  40   40   40     Ce   58  --   1.02844323E+02  5.27384376E+01 -4.05450719E-03  9.85148214E+00
------------------------------------------------------------------------------------------------
  Sum                            2.68885184E+03  5.64155076E+02 -2.08296227E-11  2.58999998E+02
```

The error bar is the root of the sum of the squares of the two changes in each element's mean. It covers the settings and the choice between these two functionals, and not the choice of how to divide space.

| Element | First run (e) | Lighter settings (e) | HSE06 (e) | ± |
| --- | --- | --- | --- | --- |
| Ce | +2.155 | +2.152 | +2.167 | 0.014 |
| Sc | +2.095 | +2.098 | +2.154 | 0.057 |
| Al | +2.519 | +2.517 | +2.506 | 0.011 |
| O | -1.546 | -1.545 | -1.555 | 0.010 |

Hirshfeld's rule divides space otherwise. It shares the density at each point among the atoms in proportion to their free, neutral densities, and usually gives smaller charges. Here it was applied to the smooth valence density of the first run.

```
* Integrated atomic properties
# Integrable properties 1 to 4
# Id   cp   ncp   Name  Z   mult     Volume            Pop             Lap          electrons
  1    1    1      O    8   --   4.78756703E+01  8.31009275E+00 -3.21087264E+00  6.29196436E+00
  2    2    2      O    8   --   4.70174170E+01  8.32781400E+00 -3.20420889E+00  6.28953269E+00
  3    3    3      O    8   --   4.69922252E+01  8.34777421E+00 -3.15720354E+00  6.29337200E+00
  4    4    4      O    8   --   4.74049016E+01  8.31111037E+00 -3.23964770E+00  6.29076964E+00
  5    5    5      O    8   --   4.55261671E+01  8.28774365E+00 -3.19704666E+00  6.29234483E+00
  6    6    6      O    8   --   4.70012012E+01  8.29412008E+00 -3.23370666E+00  6.29476050E+00
  7    7    7      O    8   --   4.43662312E+01  8.29312679E+00 -3.29991354E+00  6.28462323E+00
  8    8    8      O    8   --   4.69115827E+01  8.27816099E+00 -3.26068139E+00  6.28670631E+00
  9    9    9      O    8   --   4.73492372E+01  8.32133122E+00 -3.22857728E+00  6.29689956E+00
  10   10   10     O    8   --   4.53362291E+01  8.35631390E+00 -3.27149516E+00  6.27772204E+00
  11   11   11     O    8   --   4.64904908E+01  8.29268967E+00 -3.19628131E+00  6.28799930E+00
  12   12   12     O    8   --   4.65008025E+01  8.30547176E+00 -3.18707149E+00  6.29394100E+00
  13   13   13     O    8   --   4.59431019E+01  8.31683520E+00 -3.22498486E+00  6.29930563E+00
  14   14   14     O    8   --   4.68174070E+01  8.31360867E+00 -3.15393820E+00  6.29732339E+00
  15   15   15     O    8   --   4.52709315E+01  8.31396896E+00 -3.23782236E+00  6.28766646E+00
  16   16   16     O    8   --   4.48671498E+01  8.30808042E+00 -3.26385054E+00  6.29192408E+00
  17   17   17     O    8   --   4.77521238E+01  8.31260148E+00 -3.21208555E+00  6.29142003E+00
  18   18   18     O    8   --   4.66392758E+01  8.29985922E+00 -3.21708359E+00  6.29132657E+00
  19   19   19     O    8   --   4.67234318E+01  8.42431660E+00 -3.24680486E+00  6.28796098E+00
  20   20   20     O    8   --   4.52140949E+01  8.30590506E+00 -3.25708748E+00  6.29161927E+00
  21   21   21     O    8   --   4.54891867E+01  8.31445202E+00 -3.22496822E+00  6.28101425E+00
  22   22   22     O    8   --   4.78232473E+01  8.33051838E+00 -3.16114040E+00  6.29713000E+00
  23   23   23     O    8   --   4.56839378E+01  8.29111027E+00 -3.22810001E+00  6.28443980E+00
  24   24   24     O    8   --   4.66351872E+01  8.31474079E+00 -3.19905381E+00  6.28890219E+00
  25   25   25     Al   13  --   7.56160367E+01  1.25322555E+01  4.91710244E+00  2.72247804E+00
  26   26   26     Al   13  --   7.66785012E+01  1.24372813E+01  4.88677709E+00  2.70907262E+00
  27   27   27     Al   13  --   7.77191854E+01  1.24669026E+01  4.91599821E+00  2.70460591E+00
  28   28   28     Al   13  --   7.51477868E+01  1.25796295E+01  4.89458331E+00  2.72320110E+00
  29   29   29     Al   13  --   7.60592893E+01  1.26965096E+01  4.89597659E+00  2.71293541E+00
  30   30   30     Al   13  --   7.57196423E+01  1.24279133E+01  4.90866140E+00  2.71838303E+00
  31   31   31     Al   13  --   7.80060471E+01  1.25685732E+01  4.91233030E+00  2.70095352E+00
  32   32   32     Al   13  --   7.76498152E+01  1.25933722E+01  4.88455840E+00  2.70187006E+00
  33   33   33     Sc   21  --   1.02761438E+02  1.98898516E+01  4.23664552E+00  1.03975358E+01
  34   34   34     Sc   21  --   1.03073433E+02  2.06621543E+01  4.32661467E+00  1.03984757E+01
  35   35   35     Sc   21  --   1.02671715E+02  2.03109175E+01  4.38425492E+00  1.04113033E+01
  36   36   36     Sc   21  --   1.04658370E+02  1.99949738E+01  4.29179108E+00  1.04026884E+01
  37   37   37     Sc   21  --   1.05211141E+02  2.02397255E+01  4.25483371E+00  1.04089008E+01
  38   38   38     Ce   58  --   1.47145495E+02  5.53083884E+01  5.62231900E+00  1.14318063E+01
  39   39   39     Ce   58  --   1.48399375E+02  5.54969193E+01  5.48705130E+00  1.14172108E+01
  40   40   40     Ce   58  --   1.48703338E+02  5.59769447E+01  5.49412821E+00  1.14679112E+01
------------------------------------------------------------------------------------------------
  Sum                            2.68885184E+03  5.67754059E+02 -7.49711404E-12  2.59000000E+02
```

critic2 took 26.5 s, reading the grids included, with 16 threads (AMD EPYC).

| Element | Valence | Mean N | Hirshfeld charge (e) | Bader charge (e) |
| --- | --- | --- | --- | --- |
| Ce | 12 | 11.439 | +0.561 | +2.155 |
| Sc | 11 | 10.404 | +0.596 | +2.095 |
| Al | 3 | 2.712 | +0.288 | +2.519 |
| O | 6 | 6.290 | -0.290 | -1.546 |

The nominal charges are oxidation states that were assumed with the composition, and not calculated, so they need not be this structure's. Against them the mean Bader charges are Ce +2.15 for +3 (72%), Sc +2.10 for +3 (70%), Al +2.52 for +3 (84%) and O -1.55 for -2 (77%).

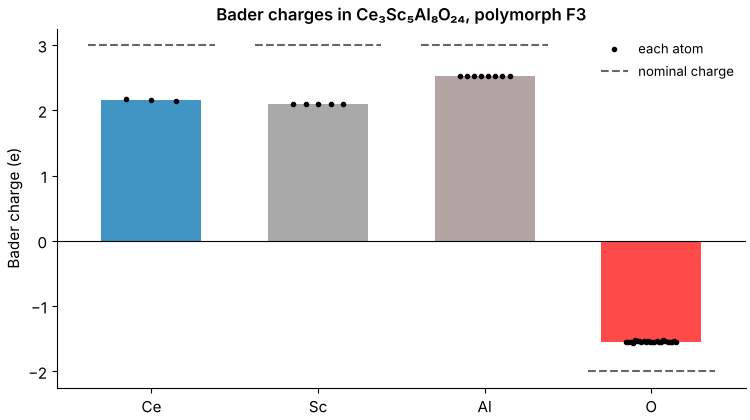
The Bader charge of each atom (dots) and each element's mean (bars), with the assumed nominal charges (dashed).

Neighbours are pairs with no third atom in the sphere that they span, and within 1.2 times either atom's nearest distance, with each distance scaled by the two covalent radii. A contact with under a fifth of the density of the densest one between the same elements is left out, as is one whose line dips twice. Along each pair's straight line the density of all electrons was interpolated, and its least value found. That lies close to the bond critical point of an unbent bond. It is low where closed shells touch, and higher where electrons are shared. Its place divides the distance into two radii.

| Pair | Distance (Å) | In the cell | Least density (e/Å³) | First radius (Å) | Second radius (Å) |
| --- | --- | --- | --- | --- | --- |
| Al3–O3 | 1.814 | 1 | 0.572 | 0.76 | 1.05 |
| Al8–O14 | 1.815 | 1 | 0.573 | 0.76 | 1.05 |
| Al5–O13 | 1.817 | 1 | 0.565 | 0.76 | 1.05 |
| Al2–O3 | 1.827 | 1 | 0.560 | 0.77 | 1.06 |
| Al7–O22 | 1.830 | 1 | 0.553 | 0.77 | 1.06 |
| Al8–O13 | 1.836 | 1 | 0.538 | 0.77 | 1.06 |
| Al5–O12 | 1.839 | 1 | 0.539 | 0.77 | 1.07 |
| Al7–O24 | 1.846 | 1 | 0.525 | 0.78 | 1.07 |
| Al4–O16 | 1.847 | 1 | 0.522 | 0.78 | 1.07 |
| Al8–O2 | 1.854 | 1 | 0.519 | 0.78 | 1.08 |
| Al1–O21 | 1.860 | 1 | 0.509 | 0.78 | 1.08 |
| Al2–O1 | 1.862 | 1 | 0.508 | 0.78 | 1.08 |
| Al6–O24 | 1.866 | 1 | 0.504 | 0.78 | 1.08 |
| Al7–O14 | 1.867 | 1 | 0.505 | 0.78 | 1.08 |
| Al6–O20 | 1.872 | 1 | 0.494 | 0.79 | 1.09 |
| Al4–O21 | 1.873 | 1 | 0.497 | 0.79 | 1.09 |
| Al4–O4 | 1.876 | 1 | 0.493 | 0.79 | 1.09 |
| Al1–O16 | 1.879 | 1 | 0.479 | 0.79 | 1.09 |
| Al3–O17 | 1.880 | 1 | 0.485 | 0.79 | 1.09 |
| Al3–O22 | 1.881 | 1 | 0.489 | 0.79 | 1.09 |
| Al6–O11 | 1.891 | 1 | 0.474 | 0.79 | 1.10 |
| Al6–O12 | 1.900 | 1 | 0.464 | 0.80 | 1.10 |
| Al8–O10 | 1.900 | 1 | 0.460 | 0.80 | 1.10 |
| Al1–O5 | 1.903 | 1 | 0.461 | 0.80 | 1.10 |
| Al2–O7 | 1.907 | 1 | 0.451 | 0.80 | 1.11 |
| Al2–O8 | 1.907 | 1 | 0.456 | 0.80 | 1.11 |
| Al7–O20 | 1.908 | 1 | 0.448 | 0.80 | 1.11 |
| Al4–O1 | 1.911 | 1 | 0.453 | 0.78 | 1.13 |
| Al5–O23 | 1.911 | 1 | 0.450 | 0.80 | 1.11 |
| Al4–O15 | 1.914 | 1 | 0.450 | 0.78 | 1.13 |
| Al1–O9 | 1.920 | 1 | 0.444 | 0.79 | 1.13 |
| Al1–O2 | 1.924 | 1 | 0.437 | 0.79 | 1.14 |
| Al5–O10 | 1.926 | 1 | 0.433 | 0.79 | 1.14 |
| Al5–O4 | 1.928 | 1 | 0.435 | 0.79 | 1.14 |
| Al1–O17 | 1.931 | 1 | 0.430 | 0.79 | 1.14 |
| Al6–O19 | 1.938 | 1 | 0.423 | 0.79 | 1.14 |
| Al3–O6 | 1.944 | 1 | 0.418 | 0.80 | 1.15 |
| Al2–O11 | 1.955 | 1 | 0.405 | 0.80 | 1.15 |
| Al3–O7 | 1.964 | 1 | 0.387 | 0.81 | 1.16 |
| Al7–O18 | 1.966 | 1 | 0.393 | 0.81 | 1.16 |
| Al6–O8 | 1.980 | 1 | 0.381 | 0.81 | 1.17 |
| Al3–O5 | 1.992 | 1 | 0.368 | 0.82 | 1.18 |
| Al8–O9 | 2.003 | 1 | 0.362 | 0.82 | 1.18 |
| Al4–O23 | 2.007 | 1 | 0.353 | 0.82 | 1.18 |
| Al2–O15 | 2.020 | 1 | 0.344 | 0.83 | 1.19 |
| Al5–O19 | 2.043 | 1 | 0.327 | 0.84 | 1.21 |
| Al7–O6 | 2.082 | 1 | 0.298 | 0.85 | 1.23 |
| Al8–O18 | 2.102 | 1 | 0.283 | 0.86 | 1.24 |
| Sc1–O14 | 2.072 | 1 | 0.550 | 1.04 | 1.04 |
| Sc2–O3 | 2.078 | 1 | 0.542 | 1.04 | 1.04 |
| Sc1–O12 | 2.086 | 1 | 0.529 | 1.04 | 1.04 |
| Sc2–O24 | 2.107 | 1 | 0.502 | 1.05 | 1.05 |
| Sc3–O22 | 2.109 | 1 | 0.503 | 1.05 | 1.05 |
| Sc4–O17 | 2.118 | 1 | 0.490 | 1.06 | 1.06 |
| Sc4–O1 | 2.119 | 1 | 0.488 | 1.06 | 1.06 |
| Sc5–O9 | 2.133 | 1 | 0.476 | 1.07 | 1.07 |
| Sc5–O6 | 2.134 | 1 | 0.473 | 1.07 | 1.07 |
| Sc1–O5 | 2.146 | 1 | 0.461 | 1.07 | 1.07 |
| Sc3–O2 | 2.147 | 1 | 0.454 | 1.07 | 1.07 |
| Sc5–O4 | 2.147 | 1 | 0.458 | 1.07 | 1.07 |
| Sc4–O18 | 2.150 | 1 | 0.455 | 1.07 | 1.07 |
| Sc5–O8 | 2.152 | 1 | 0.450 | 1.08 | 1.08 |
| Sc4–O19 | 2.159 | 1 | 0.445 | 1.08 | 1.08 |
| Sc1–O15 | 2.166 | 1 | 0.437 | 1.08 | 1.08 |
| Sc2–O21 | 2.169 | 1 | 0.432 | 1.06 | 1.11 |
| Sc2–O11 | 2.172 | 1 | 0.433 | 1.06 | 1.11 |
| Sc3–O11 | 2.178 | 1 | 0.421 | 1.07 | 1.11 |
| Sc3–O5 | 2.180 | 1 | 0.421 | 1.07 | 1.11 |
| Sc3–O23 | 2.189 | 1 | 0.408 | 1.07 | 1.12 |
| Sc2–O23 | 2.192 | 1 | 0.413 | 1.07 | 1.12 |
| Sc5–O18 | 2.200 | 1 | 0.401 | 1.08 | 1.12 |
| Sc2–O10 | 2.202 | 1 | 0.397 | 1.08 | 1.12 |
| Sc4–O21 | 2.217 | 1 | 0.385 | 1.09 | 1.13 |
| Sc1–O20 | 2.225 | 1 | 0.375 | 1.09 | 1.13 |
| Sc5–O19 | 2.234 | 1 | 0.368 | 1.09 | 1.14 |
| Sc3–O15 | 2.238 | 1 | 0.365 | 1.10 | 1.14 |
| Sc4–O10 | 2.242 | 1 | 0.362 | 1.10 | 1.14 |
| Sc1–O7 | 2.265 | 1 | 0.339 | 1.11 | 1.16 |
| Sc3–O16 | 2.485 | 1 | 0.196 | 1.19 | 1.29 |
| Ce3–O13 | 2.264 | 1 | 0.565 | 1.22 | 1.04 |
| Ce3–O16 | 2.304 | 1 | 0.509 | 1.24 | 1.06 |
| Ce3–O20 | 2.325 | 1 | 0.492 | 1.26 | 1.07 |
| Ce3–O7 | 2.339 | 1 | 0.476 | 1.26 | 1.08 |
| Ce2–O13 | 2.477 | 1 | 0.350 | 1.34 | 1.14 |
| Ce1–O12 | 2.496 | 1 | 0.340 | 1.35 | 1.15 |
| Ce1–O14 | 2.500 | 1 | 0.336 | 1.35 | 1.15 |
| Ce2–O17 | 2.519 | 1 | 0.324 | 1.36 | 1.16 |
| Ce2–O1 | 2.528 | 1 | 0.316 | 1.37 | 1.16 |
| Ce2–O16 | 2.535 | 1 | 0.310 | 1.37 | 1.17 |
| Ce3–O9 | 2.540 | 1 | 0.306 | 1.37 | 1.17 |
| Ce1–O24 | 2.545 | 1 | 0.302 | 1.37 | 1.17 |
| Ce1–O3 | 2.547 | 1 | 0.300 | 1.35 | 1.20 |
| Ce1–O5 | 2.606 | 1 | 0.257 | 1.41 | 1.20 |
| Ce1–O6 | 2.610 | 1 | 0.260 | 1.38 | 1.23 |
| Ce1–O15 | 2.615 | 1 | 0.253 | 1.41 | 1.20 |
| Ce2–O22 | 2.616 | 1 | 0.262 | 1.39 | 1.23 |
| Ce3–O6 | 2.622 | 1 | 0.257 | 1.42 | 1.21 |
| Ce2–O18 | 2.629 | 1 | 0.245 | 1.42 | 1.21 |
| Ce2–O2 | 2.630 | 1 | 0.253 | 1.39 | 1.24 |
| Ce1–O8 | 2.639 | 1 | 0.244 | 1.40 | 1.24 |
| Ce1–O9 | 2.647 | 1 | 0.239 | 1.40 | 1.24 |
| Ce3–O4 | 2.654 | 1 | 0.240 | 1.43 | 1.22 |
| Ce2–O19 | 2.661 | 1 | 0.229 | 1.41 | 1.25 |
| Ce2–O20 | 2.667 | 1 | 0.225 | 1.44 | 1.23 |
| Ce1–O4 | 2.688 | 1 | 0.220 | 1.42 | 1.26 |
| Ce1–O21 | 2.698 | 1 | 0.208 | 1.43 | 1.27 |
| Ce2–O7 | 2.706 | 1 | 0.207 | 1.43 | 1.27 |
| Ce1–O10 | 2.712 | 1 | 0.202 | 1.44 | 1.27 |
| Ce3–O8 | 2.732 | 1 | 0.199 | 1.45 | 1.28 |
| Ce2–O11 | 2.772 | 1 | 0.178 | 1.47 | 1.30 |
| Ce2–O23 | 2.783 | 1 | 0.172 | 1.47 | 1.31 |
| Sc3–Al1 | 2.857 | 1 | 0.152 | 1.37 | 1.49 |
| Sc3–Al4 | 2.941 | 1 | 0.138 | 1.38 | 1.56 |
| Ce1–Al1 | 3.146 | 1 | 0.116 | 1.70 | 1.45 |
| Ce1–Al4 | 3.163 | 1 | 0.114 | 1.71 | 1.45 |
| Ce2–Al7 | 3.169 | 1 | 0.117 | 1.71 | 1.46 |
| Ce2–Al6 | 3.196 | 1 | 0.108 | 1.73 | 1.47 |

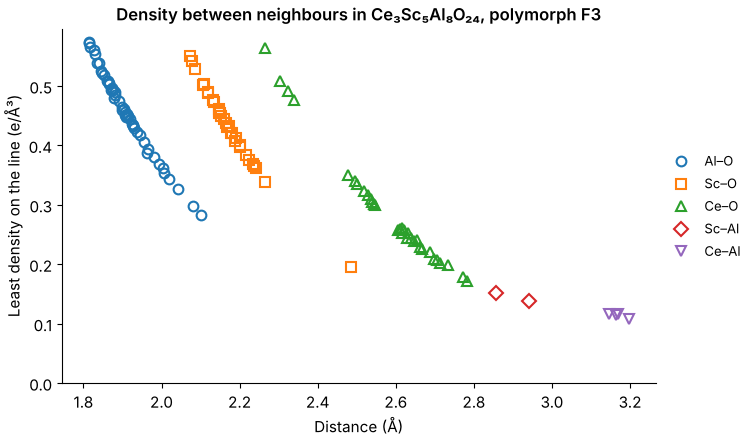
The least electron density on the straight line between each pair of neighbours, against their distance.

This is the density in e/Å³ along the densest contact of each pair of elements, against the share of the way from the first atom to the second.

| Share | Al–O, 1.82 Å | Sc–O, 2.07 Å | Ce–O, 2.26 Å | Sc–Al, 2.86 Å | Ce–Al, 3.17 Å |
| --- | --- | --- | --- | --- | --- |
| 0.15 | 24.9 | 10.8 | 45.8 | 6.99 | 14.1 |
| 0.20 | 10.2 | 7.19 | 15.2 | 3.88 | 4.34 |
| 0.25 | 4 | 4.97 | 5.31 | 1.72 | 2.19 |
| 0.30 | 1.64 | 2.96 | 2.8 | 0.705 | 1.13 |
| 0.35 | 0.82 | 1.66 | 1.83 | 0.319 | 0.551 |
| 0.40 | 0.589 | 0.948 | 1.22 | 0.191 | 0.279 |
| 0.45 | 0.597 | 0.631 | 0.821 | 0.156 | 0.162 |
| 0.50 | 0.725 | 0.55 | 0.615 | 0.153 | 0.123 |
| 0.55 | 0.959 | 0.623 | 0.567 | 0.162 | 0.118 |
| 0.60 | 1.33 | 0.835 | 0.665 | 0.173 | 0.128 |
| 0.65 | 1.88 | 1.23 | 0.942 | 0.186 | 0.145 |
| 0.70 | 2.69 | 1.88 | 1.48 | 0.218 | 0.169 |
| 0.75 | 3.85 | 2.92 | 2.4 | 0.374 | 0.242 |
| 0.80 | 5.34 | 4.44 | 3.88 | 1.19 | 0.662 |
| 0.85 | 7.28 | 6.42 | 5.96 | 5.13 | 3.14 |

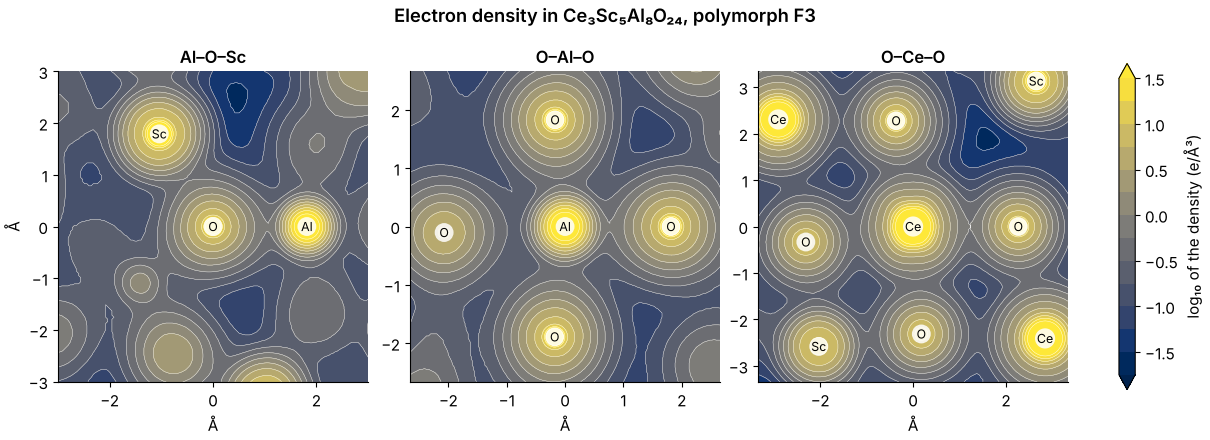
The density of all electrons in planes through Al–O–Sc, O–Al–O and O–Ce–O, with contours a quarter of a decade apart. Atoms within 0.35 Å of a plane are labelled.

The electron localisation function, ELF, is near 1 where electrons pair, 0.5 in a uniform gas, and near 0 between closed shells. It was found from the smooth valence orbitals, as the mean of the two spins', on a grid of 48×48×48 points, so it is only qualitative near a nucleus, and means nothing inside the cores. These are its values along the same lines.

| Share | Al–O | Sc–O | Ce–O | Sc–Al | Ce–Al |
| --- | --- | --- | --- | --- | --- |
| 0.25 | 0.15 | 0.86 | 0.81 | 0.78 | 0.90 |
| 0.30 | 0.34 | 0.83 | 0.86 | 0.43 | 0.85 |
| 0.35 | 0.54 | 0.67 | 0.85 | 0.11 | 0.66 |
| 0.40 | 0.69 | 0.38 | 0.73 | 0.04 | 0.28 |
| 0.45 | 0.77 | 0.18 | 0.48 | 0.04 | 0.08 |
| 0.50 | 0.81 | 0.19 | 0.27 | 0.06 | 0.05 |
| 0.55 | 0.84 | 0.37 | 0.23 | 0.08 | 0.05 |
| 0.60 | 0.86 | 0.64 | 0.39 | 0.09 | 0.07 |
| 0.65 | 0.87 | 0.81 | 0.65 | 0.09 | 0.08 |
| 0.70 | 0.85 | 0.85 | 0.81 | 0.08 | 0.08 |
| 0.75 | 0.81 | 0.84 | 0.84 | 0.05 | 0.06 |

| Pair | Mean ELF where the density is least |
| --- | --- |
| Al–O | 0.65 |
| Sc–O | 0.15 |
| Ce–O | 0.12 |
| Sc–Al | 0.05 |
| Ce–Al | 0.05 |

Only the outer shell of Al counts in this ELF, which raises it beside that element even where a bond is ionic. A high value there doesn't show covalent bonding.

Its maxima above 0.6 that lie over 0.45 Å from every nucleus mark bonding pairs, lone pairs, or the closed outer shell of an anion or a cation. One this close to a heavy atom can lie inside its core. In a void with almost no density the function is unreliable. Those over 0.5 Å beyond the nearest atom's covalent radius aren't listed. This is the highest beside each site.

| Nearest site | ELF | Fractional position | Distance (Å) | Next nearest | Its distance (Å) |
| --- | --- | --- | --- | --- | --- |
| Ce3 | 0.90 | 0.042 0.604 0.479 | 0.77 | O16 | 1.82 |
| Ce2 | 0.90 | 0.938 0.438 0.938 | 0.80 | O19 | 2.03 |
| Ce1 | 0.90 | 0.562 0.938 0.438 | 0.75 | O15 | 2.06 |
| Sc1 | 0.89 | 0.000 0.979 0.500 | 0.59 | O12 | 2.02 |
| Sc5 | 0.89 | 0.521 0.500 0.500 | 0.53 | O4 | 1.96 |
| Sc4 | 0.88 | 0.500 0.500 0.021 | 0.51 | O17 | 1.93 |
| Sc3 | 0.88 | 0.000 0.000 0.000 | 0.58 | O11 | 1.99 |
| Sc2 | 0.88 | 0.479 0.000 0.000 | 0.62 | O3 | 2.04 |
| O14 | 0.87 | 0.229 0.917 0.708 | 0.64 | Al8 | 1.18 |
| O22 | 0.87 | 0.229 0.208 0.917 | 0.67 | Al7 | 1.16 |
| O3 | 0.87 | 0.417 0.208 0.208 | 0.69 | Al3 | 1.13 |
| O21 | 0.87 | 0.583 0.771 0.229 | 0.63 | Al4 | 1.26 |
| O24 | 0.86 | 0.417 0.208 0.771 | 0.69 | Al7 | 1.16 |
| O12 | 0.86 | 0.771 0.917 0.708 | 0.64 | Al5 | 1.21 |
| O11 | 0.86 | 0.792 0.208 0.917 | 0.64 | Al6 | 1.26 |
| O1 | 0.86 | 0.729 0.417 0.208 | 0.63 | Al2 | 1.23 |
| O5 | 0.86 | 0.229 0.917 0.271 | 0.63 | Al1 | 1.28 |
| O13 | 0.86 | 0.083 0.729 0.750 | 0.62 | Al8 | 1.23 |
| O10 | 0.86 | 0.417 0.792 0.771 | 0.68 | Al8 | 1.24 |
| O2 | 0.86 | 0.229 0.792 0.917 | 0.62 | Al8 | 1.24 |
| O17 | 0.86 | 0.292 0.417 0.229 | 0.67 | Al3 | 1.25 |
| O4 | 0.86 | 0.729 0.708 0.417 | 0.64 | Al4 | 1.24 |
| O15 | 0.86 | 0.771 0.917 0.292 | 0.61 | Al4 | 1.32 |
| O20 | 0.86 | 0.083 0.250 0.729 | 0.61 | Al7 | 1.31 |
| O23 | 0.86 | 0.792 0.771 0.917 | 0.64 | Al5 | 1.30 |
| O9 | 0.86 | 0.375 0.646 0.500 | 0.62 | Sc5 | 1.55 |
| O19 | 0.86 | 0.646 0.500 0.854 | 0.60 | Sc4 | 1.57 |
| O8 | 0.86 | 0.729 0.271 0.417 | 0.64 | Al2 | 1.28 |
| O18 | 0.85 | 0.271 0.417 0.792 | 0.61 | Al7 | 1.39 |
| O6 | 0.85 | 0.292 0.271 0.417 | 0.61 | Al3 | 1.34 |
| O16 | 0.85 | 0.917 0.729 0.271 | 0.66 | Al4 | 1.20 |
| O7 | 0.85 | 0.917 0.271 0.271 | 0.64 | Al2 | 1.27 |

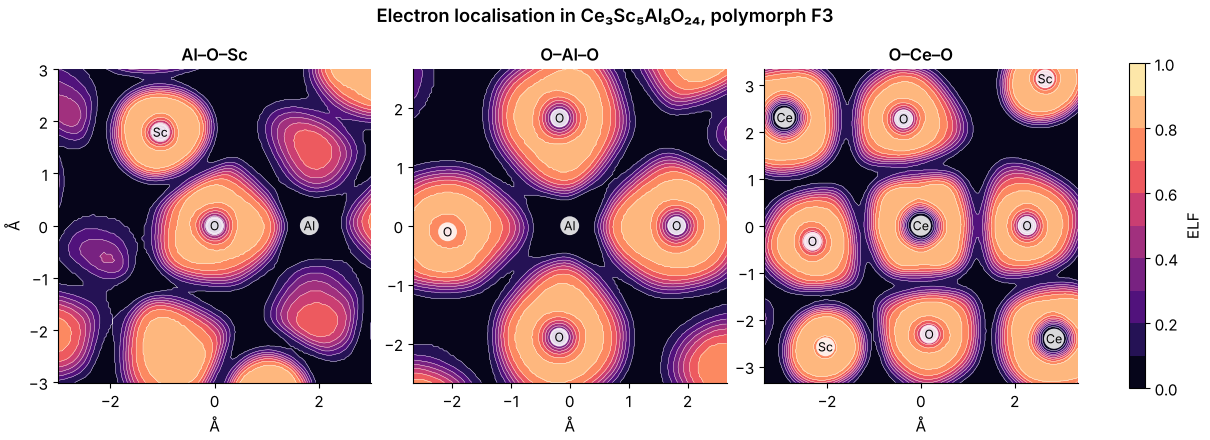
The electron localisation function of the valence electrons in planes through Al–O–Sc, O–Al–O and O–Ce–O. Atoms within 0.35 Å of a plane are labelled, and values inside their cores mean nothing. Any specks or ragged edges where the density is low are numerical noise.

VASP averages an electron's electrostatic energy in the smooth density over a small sphere round each nucleus. Between atoms of one element, a lower energy tends to bind the core electrons more tightly. It isn't a core level, which also feels exchange and correlation, and the true shape of the atom's own shells inside its sphere. So calculated core levels can split by more or less. These are VASP's values in eV, with the atoms in order of atomic number.

```
 average (electrostatic) potential at core
       1-114.9858       2-114.6558       3-114.9589       4-114.9728       5-115.0001
       6-114.8427       7-115.1679       8-114.9376       9-114.9471      10-115.2608
      11-115.0506      12-114.8293      13-114.8964      14-114.8006      15-114.9892
      16-114.9512      17-114.9209      18-115.1344      19-115.1733      20-115.1054
      21-115.3041      22-114.6599      23-115.0115      24-114.9492      25 -73.4632
      26 -73.5155      27 -73.3945      28 -73.5078      29 -73.4937      30 -73.5189
      31 -73.3862      32 -73.4139      33 -99.0405      34 -99.0555      35 -98.8993
      36 -99.1799      37 -99.0610      38 -82.6320      39 -82.7869      40 -82.0091
```

| Site | Energy at the core (eV) | Below the element's mean (eV) | Madelung potential of the Bader charges (V) | Of the nominal charges (V) |
| --- | --- | --- | --- | --- |
| Ce1 | -82.632 | +0.16 | -20.79 | -28.63 |
| Ce2 | -82.787 | +0.31 | -20.66 | -28.45 |
| Ce3 | -82.009 | -0.47 | -20.73 | -28.64 |
| Sc1 | -99.040 | -0.01 | -23.37 | -32.57 |
| Sc2 | -99.055 | +0.01 | -23.40 | -32.48 |
| Sc3 | -98.899 | -0.15 | -23.87 | -33.18 |
| Sc4 | -99.180 | +0.13 | -23.12 | -32.10 |
| Sc5 | -99.061 | +0.01 | -23.35 | -32.40 |
| Al1 | -73.463 | 0.00 | -31.12 | -38.18 |
| Al2 | -73.516 | +0.05 | -30.88 | -37.82 |
| Al3 | -73.394 | -0.07 | -31.28 | -38.50 |
| Al4 | -73.508 | +0.05 | -30.87 | -37.72 |
| Al5 | -73.494 | +0.03 | -31.00 | -37.94 |
| Al6 | -73.519 | +0.06 | -30.89 | -37.85 |
| Al7 | -73.386 | -0.08 | -31.34 | -38.61 |
| Al8 | -73.414 | -0.05 | -31.30 | -38.48 |
| O1 | -114.986 | +0.01 | +19.06 | +24.16 |
| O2 | -114.656 | -0.32 | +18.18 | +23.13 |
| O3 | -114.959 | -0.02 | +19.49 | +24.47 |
| O4 | -114.973 | -0.01 | +18.99 | +24.10 |
| O5 | -115.000 | +0.02 | +18.38 | +23.88 |
| O6 | -114.843 | -0.14 | +17.84 | +23.05 |
| O7 | -115.168 | +0.19 | +19.07 | +24.59 |
| O8 | -114.938 | -0.04 | +18.64 | +23.85 |
| O9 | -114.947 | -0.03 | +18.34 | +23.47 |
| O10 | -115.261 | +0.28 | +19.27 | +24.80 |
| O11 | -115.051 | +0.07 | +18.62 | +24.02 |
| O12 | -114.829 | -0.15 | +18.88 | +24.06 |
| O13 | -114.896 | -0.08 | +19.35 | +24.24 |
| O14 | -114.801 | -0.18 | +18.87 | +23.81 |
| O15 | -114.989 | +0.01 | +18.48 | +24.12 |
| O16 | -114.951 | -0.03 | +19.30 | +24.48 |
| O17 | -114.921 | -0.06 | +18.66 | +23.68 |
| O18 | -115.134 | +0.16 | +18.13 | +23.73 |
| O19 | -115.173 | +0.19 | +18.57 | +24.16 |
| O20 | -115.105 | +0.13 | +19.20 | +24.46 |
| O21 | -115.304 | +0.32 | +19.67 | +25.17 |
| O22 | -114.660 | -0.32 | +18.47 | +23.20 |
| O23 | -115.011 | +0.03 | +18.39 | +24.01 |
| O24 | -114.949 | -0.03 | +19.20 | +24.25 |

The Madelung potentials are Ewald sums over point charges at the other nuclei. A higher one binds electrons more tightly, but it leaves out the atom's own charge and the shapes of its neighbours, so it need not follow small shifts. Their energy, E = ½ Σ qV, is -21.29 eV per atom with the Bader charges and -35.18 with the nominal ones.

## Thermal expansion and heat capacity of polymorph F3

The phonons here are calculated in the learned interatomic potential that was used for the structure search.

A harmonic crystal doesn't expand. A real one does because its frequencies change with strain, so that straining it can lower the phonons' free energy at the cost of some elastic energy. Two routes are taken. The first expands to first order about the static structure, which gives every direction. The second finds the least of the free energy over several volumes, which also gives the bulk modulus against temperature, but it keeps the static shape of the cell at each volume. Neither includes the change of frequency that the phonons' own amplitudes bring.

Polymorph F3's values are those of ordering F3-1 (P1, 40 atoms) alone. It stands for 100% of the weight at 300 K, which is its own and that of any other orderings that weren't calculated and are assigned to it. It is periodic, so disorder among the sites isn't included.

### Polymorph F3

The ordering (P1, 40 atoms) was taken from DFT and relaxed again in the learned potential, since phonons need a structure at rest in the forces that are used. Its volume went from 9.961 to 9.926 Å³ per atom, a change of −0.4%, and the furthest that an atom moved within the cell was 0.028 Å. The conventional cell is then a = 7.232, b = 7.386 and c = 7.433 Å, with α = 89.9°, β = 90.0° and γ = 90.0°.

The force constants come from moving each of the 40 atoms of the primitive cell by ±0.02 Å along three axes, in a supercell of 600 atoms whose shortest repeat is 18.1 Å. On a mesh of 8×8×8 wave vectors, which avoids Γ, the frequencies reach 25.15 THz and average 12.56 THz. The lowest is 0.38 THz, so none is imaginary.

The mesh's modes are spread as follows, per atom of the crystal. Each mode is divided among the elements by their shares of its kinetic energy.

| Frequency (THz) | All | O | Al | Sc | Ce |
| --- | --- | --- | --- | --- | --- |
| 0.00 to 0.84 | 0.0007 | 0.0002 | 0.0001 | 0.0001 | 0.0002 |
| 0.84 to 1.68 | 0.0041 | 0.0011 | 0.0006 | 0.0007 | 0.0016 |
| 1.68 to 2.52 | 0.0324 | 0.0031 | 0.0021 | 0.0023 | 0.0249 |
| 2.52 to 3.35 | 0.0611 | 0.0074 | 0.0046 | 0.0056 | 0.0436 |
| 3.35 to 4.19 | 0.0966 | 0.0096 | 0.0054 | 0.0116 | 0.0700 |
| 4.19 to 5.03 | 0.1127 | 0.0177 | 0.0095 | 0.0393 | 0.0462 |
| 5.03 to 5.87 | 0.0904 | 0.0212 | 0.0116 | 0.0474 | 0.0103 |
| 5.87 to 6.71 | 0.1211 | 0.0340 | 0.0173 | 0.0633 | 0.0065 |
| 6.71 to 7.55 | 0.0986 | 0.0368 | 0.0152 | 0.0431 | 0.0037 |
| 7.55 to 8.38 | 0.1096 | 0.0609 | 0.0225 | 0.0227 | 0.0035 |
| 8.38 to 9.22 | 0.1465 | 0.0901 | 0.0328 | 0.0208 | 0.0027 |
| 9.22 to 10.06 | 0.1648 | 0.1058 | 0.0361 | 0.0209 | 0.0020 |
| 10.06 to 10.90 | 0.1639 | 0.1094 | 0.0346 | 0.0186 | 0.0014 |
| 10.90 to 11.74 | 0.1531 | 0.1012 | 0.0374 | 0.0134 | 0.0011 |
| 11.74 to 12.58 | 0.1818 | 0.1142 | 0.0534 | 0.0131 | 0.0011 |
| 12.58 to 13.41 | 0.1860 | 0.1147 | 0.0582 | 0.0121 | 0.0010 |
| 13.41 to 14.25 | 0.1579 | 0.1016 | 0.0475 | 0.0080 | 0.0008 |
| 14.25 to 15.09 | 0.1484 | 0.0986 | 0.0427 | 0.0066 | 0.0007 |
| 15.09 to 15.93 | 0.1406 | 0.0969 | 0.0386 | 0.0045 | 0.0006 |
| 15.93 to 16.77 | 0.1176 | 0.0838 | 0.0294 | 0.0037 | 0.0006 |
| 16.77 to 17.61 | 0.0939 | 0.0731 | 0.0172 | 0.0031 | 0.0005 |
| 17.61 to 18.44 | 0.1171 | 0.0995 | 0.0143 | 0.0030 | 0.0004 |
| 18.44 to 19.28 | 0.1023 | 0.0856 | 0.0139 | 0.0025 | 0.0003 |
| 19.28 to 20.12 | 0.1017 | 0.0846 | 0.0144 | 0.0024 | 0.0004 |
| 20.12 to 20.96 | 0.0750 | 0.0622 | 0.0111 | 0.0015 | 0.0002 |
| 20.96 to 21.80 | 0.0378 | 0.0317 | 0.0053 | 0.0007 | 0.0001 |
| 21.80 to 22.64 | 0.0511 | 0.0437 | 0.0060 | 0.0012 | 0.0002 |
| 22.64 to 23.47 | 0.0664 | 0.0570 | 0.0078 | 0.0014 | 0.0002 |
| 23.47 to 24.31 | 0.0456 | 0.0383 | 0.0063 | 0.0009 | 0.0001 |
| 24.31 to 25.15 | 0.0210 | 0.0162 | 0.0041 | 0.0006 | 0.0001 |

#### Heat capacity and entropy

With x = hν/kT, a mode adds k·x²eˣ/(eˣ − 1)² to the heat capacity, k[x/(eˣ − 1) − ln(1 − e⁻ˣ)] to the entropy, and hν/2 + kT ln(1 − e⁻ˣ) to the free energy. These are averaged over the mesh, and given per atom. The mean square frequency is 187.87 THz², which corresponds to a Debye temperature of (h/k)·√(5⟨ν²⟩/3) = 849 K.

| T (K) | Free energy (meV) | Energy (meV) | Entropy (k) | Cv (k) | Cv (J/(g K)) |
| --- | --- | --- | --- | --- | --- |
| 0 | 77.91 | 77.91 | 0.0000 | 0.0000 | 0.0000 |
| 30 | 77.90 | 77.93 | 0.0122 | 0.0416 | 0.0111 |
| 40 | 77.89 | 77.99 | 0.0307 | 0.0926 | 0.0247 |
| 50 | 77.85 | 78.10 | 0.0582 | 0.1577 | 0.0421 |
| 75 | 77.62 | 78.65 | 0.1592 | 0.3630 | 0.0970 |
| 100 | 77.14 | 79.69 | 0.2965 | 0.6076 | 0.1623 |
| 125 | 76.32 | 81.28 | 0.4598 | 0.8664 | 0.2314 |
| 150 | 75.14 | 83.42 | 0.6403 | 1.1179 | 0.2986 |
| 200 | 71.56 | 89.21 | 1.0242 | 1.5551 | 0.4154 |
| 250 | 66.32 | 96.67 | 1.4088 | 1.8884 | 0.5045 |
| 300 | 59.45 | 105.36 | 1.7759 | 2.1331 | 0.5698 |
| 350 | 51.05 | 114.95 | 2.1189 | 2.3122 | 0.6177 |
| 400 | 41.22 | 125.22 | 2.4367 | 2.4446 | 0.6530 |
| 450 | 30.08 | 135.97 | 2.7307 | 2.5440 | 0.6796 |
| 500 | 17.72 | 147.11 | 3.0028 | 2.6201 | 0.6999 |
| 600 | −10.30 | 170.18 | 3.4906 | 2.7260 | 0.7282 |
| 700 | −42.26 | 193.98 | 3.9163 | 2.7938 | 0.7464 |
| 800 | −77.66 | 218.26 | 4.2925 | 2.8397 | 0.7586 |
| 900 | −116.12 | 242.88 | 4.6290 | 2.8719 | 0.7672 |
| 1000 | −157.34 | 267.74 | 4.9328 | 2.8955 | 0.7735 |

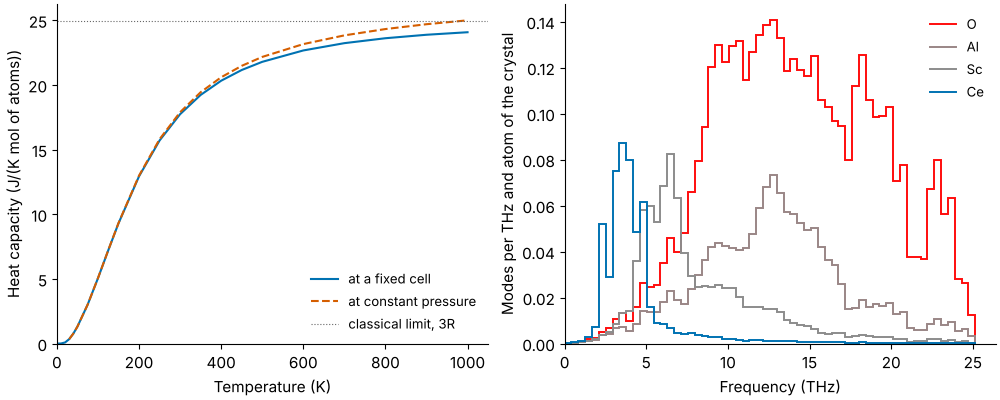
The lattice's heat capacity in F3 (left), and the density of the phonons from which it comes, divided among the elements by their shares of each mode's kinetic energy (right).

#### Stiffness

The cell was strained by ±0.6% in each of the six Voigt directions, with shears as engineering strains, and its atoms were relaxed each time. x, y and z are the Cartesian axes in which the conventional cell's unit vectors are a = (−1.000, 0.000, 0.000), b = (0.000, 1.000, 0.000), c = (0.001, 0.001, −1.000). Stresses are in GPa, and positive in tension.

| Strain | xx | yy | zz | yz | xz | xy | Energy (meV/atom) | Largest shift (Å) |
| --- | --- | --- | --- | --- | --- | --- | --- | --- |
| +xx | 2.166 | 0.871 | 0.932 | −0.028 | 0.018 | 0.011 | 0.407 | 0.017 |
| −xx | −2.286 | −0.894 | −0.970 | 0.033 | −0.016 | −0.013 | 0.421 | 0.017 |
| +yy | 0.872 | 1.835 | 0.825 | 0.057 | 0.003 | 0.014 | 0.345 | 0.010 |
| −yy | −0.894 | −1.947 | −0.853 | −0.046 | 0.000 | −0.013 | 0.359 | 0.010 |
| +zz | 0.937 | 0.826 | 1.934 | 0.038 | 0.029 | 0.002 | 0.362 | 0.010 |
| −zz | −0.966 | −0.849 | −2.028 | −0.034 | −0.025 | 0.000 | 0.375 | 0.010 |
| +yz | −0.036 | 0.047 | 0.030 | 0.889 | −0.003 | −0.002 | 0.170 | 0.005 |
| −yz | 0.025 | −0.057 | −0.045 | −0.887 | 0.004 | 0.002 | 0.170 | 0.005 |
| +xz | 0.010 | −0.005 | 0.023 | −0.004 | 0.964 | 0.001 | 0.184 | 0.003 |
| −xz | −0.024 | −0.007 | −0.030 | 0.003 | −0.963 | −0.001 | 0.184 | 0.003 |
| +xy | 0.012 | 0.006 | −0.007 | −0.001 | 0.000 | 0.881 | 0.169 | 0.006 |
| −xy | −0.013 | −0.021 | −0.008 | 0.002 | −0.001 | −0.880 | 0.168 | 0.007 |

Each column of the stiffness is the difference between two such stresses over 0.012. So C₁₁ = (2.166 − (−2.286))/0.012 = 371.0 GPa. Making the matrix symmetric and giving it the relaxed structure's symmetry changes no entry by more than 0.1 GPa.

| C (GPa) | xx | yy | zz | yz | xz | xy |
| --- | --- | --- | --- | --- | --- | --- |
| xx | 371.0 | 147.1 | 158.5 | −5.1 | 2.8 | 2.1 |
| yy | 147.1 | 315.2 | 139.7 | 8.7 | 0.2 | 2.2 |
| zz | 158.5 | 139.7 | 330.1 | 6.1 | 4.4 | 0.1 |
| yz | −5.1 | 8.7 | 6.1 | 148.0 | −0.6 | −0.3 |
| xz | 2.8 | 0.2 | 4.4 | −0.6 | 160.5 | 0.1 |
| xy | 2.1 | 2.2 | 0.1 | −0.3 | 0.1 | 146.8 |

Its least eigenvalue is 145.6 GPa, so it resists every strain. Its inverse is the compliance S, and one over the sum of S's upper left nine entries is the static bulk modulus under even pressure, 210.1 GPa.

#### Grüneisen parameters

The force constants were calculated again in each of the twelve strained cells. A mode with eigenvector e and angular frequency ω then has γᵢ = −⟨e|∂D/∂εᵢ|e⟩/(2ω²) = −∂ln ω/∂εᵢ, where D is the dynamical matrix, and its volume parameter is the mean of γ along x, y and z. The optical modes at Γ are these. Modes within 0.005 THz share their mean. No separate long-range electric term is added to the phonons, so the splitting of longitudinal from transverse optical modes is missing at Γ and rough near it.

| Mode | THz | Mostly | γ xx | γ yy | γ zz | γ volume |
| --- | --- | --- | --- | --- | --- | --- |
| 4 | 2.33 | Ce 88% | 6.64 | 2.81 | 0.01 | 3.15 |
| 5 | 3.27 | Ce 83% | 1.56 | 3.54 | 1.75 | 2.28 |
| 6 | 3.76 | Ce 84% | 1.33 | 1.74 | 0.52 | 1.20 |
| 7 | 3.87 | Ce 82% | 1.74 | 3.54 | 2.43 | 2.57 |
| 8 | 4.13 | Ce 82% | 2.08 | 2.13 | 1.79 | 2.00 |
| 9 | 4.34 | Ce 63% | 1.89 | 2.37 | 1.91 | 2.06 |
| 10 | 4.59 | Ce 62% | 2.35 | 2.02 | 2.09 | 2.16 |
| 11 | 4.69 | Ce 40% | 1.93 | 0.67 | 0.74 | 1.11 |
| 12 | 4.90 | Ce 57% | 0.63 | 0.96 | 1.69 | 1.09 |
| 13 | 5.01 | Sc 47% | −1.69 | 0.41 | 1.18 | −0.04 |
| 14 | 5.19 | Sc 66% | −0.35 | 0.87 | 0.87 | 0.46 |
| 15 | 5.64 | Sc 68% | 2.41 | 0.20 | −0.11 | 0.83 |
| 16 | 5.85 | Sc 49% | 0.82 | 0.67 | 0.26 | 0.59 |
| 17 | 6.03 | Sc 66% | 1.57 | 0.16 | 2.55 | 1.43 |
| 18 | 6.45 | O 44% | 0.49 | 1.16 | 1.01 | 0.89 |
| 19 | 6.57 | Sc 50% | 1.69 | 0.46 | −0.02 | 0.71 |
| 20 | 6.70 | Sc 56% | 1.18 | 0.89 | 0.44 | 0.84 |
| 21 | 6.91 | Sc 50% | 1.26 | 1.73 | 1.42 | 1.47 |
| 22 | 7.02 | O 54% | 0.84 | 2.17 | 1.62 | 1.54 |
| 23 | 7.18 | Sc 42% | 1.14 | 1.31 | 1.15 | 1.20 |
| 24 | 7.24 | O 38% | 1.38 | 1.31 | 0.84 | 1.17 |
| 25 | 7.39 | O 45% | 1.21 | 2.16 | 1.76 | 1.71 |
| 26 | 7.62 | Sc 44% | 0.83 | 0.99 | 1.67 | 1.16 |
| 27 | 7.93 | O 50% | 1.14 | 1.13 | 2.23 | 1.50 |
| 28 | 8.06 | O 45% | 1.00 | 2.36 | 1.67 | 1.68 |
| 29 | 8.28 | O 44% | 1.32 | 1.40 | 1.19 | 1.30 |
| 30 | 8.30 | O 57% | 1.54 | 0.72 | 1.30 | 1.19 |
| 31 | 8.58 | O 47% | 1.12 | 0.88 | 1.33 | 1.11 |
| 32 | 8.70 | O 60% | 1.55 | 1.60 | 1.03 | 1.39 |
| 33 | 8.87 | O 65% | 1.54 | 1.33 | 1.41 | 1.43 |
| 34 | 9.00 | O 46% | 0.98 | 3.32 | 2.22 | 2.17 |
| 35 | 9.12 | O 62% | 1.22 | 1.45 | 1.17 | 1.28 |
| 36 | 9.27 | O 56% | 1.40 | 2.08 | 2.33 | 1.94 |
| 37 | 9.38 | O 47% | 1.12 | 0.90 | 1.41 | 1.14 |
| 38 | 9.51 | O 69% | 1.35 | 1.60 | 1.64 | 1.53 |
| 39 | 9.63 | O 40% | 0.95 | 1.06 | 1.47 | 1.16 |
| 40 | 9.89 | O 75% | 1.54 | 1.52 | 1.22 | 1.43 |
| 41 | 10.01 | O 51% | 0.89 | 2.76 | 2.01 | 1.89 |
| 42 | 10.10 | O 76% | 1.28 | 1.16 | 1.47 | 1.30 |
| 43 | 10.30 | Al 46% | 0.77 | 1.58 | 2.40 | 1.58 |
| 44 | 10.39 | O 77% | 1.18 | 1.58 | 1.79 | 1.52 |
| 45 | 10.57 | O 59% | 1.24 | 1.50 | 1.29 | 1.34 |
| 46 | 10.60 | O 70% | 1.39 | 2.43 | 2.36 | 2.06 |
| 47 | 10.86 | O 59% | 1.11 | 1.69 | 1.14 | 1.31 |
| 48 | 10.96 | O 62% | 1.12 | 1.93 | 1.58 | 1.54 |
| 49 | 11.04 | O 58% | 1.12 | 1.61 | 1.37 | 1.37 |
| 50 | 11.18 | O 65% | 0.95 | 1.97 | 1.77 | 1.56 |
| 51 | 11.27 | O 67% | 1.36 | 1.30 | 3.14 | 1.93 |
| 52 | 11.36 | O 64% | 0.65 | 3.34 | 1.52 | 1.84 |
| 53 | 11.48 | O 74% | 1.07 | 1.94 | 1.93 | 1.65 |
| 54 | 11.56 | O 78% | 1.22 | 1.66 | 1.43 | 1.44 |
| 55 | 11.60 | O 73% | 1.25 | 1.90 | 1.51 | 1.56 |
| 56 | 11.72 | O 73% | 1.08 | 1.28 | 1.69 | 1.35 |
| 57 | 11.74 | O 64% | 0.94 | 1.87 | 2.54 | 1.78 |
| 58 | 11.94 | O 64% | 0.93 | 1.67 | 1.60 | 1.40 |
| 59 | 12.02 | O 80% | 1.22 | 1.73 | 1.71 | 1.55 |
| 60 | 12.16 | O 61% | 1.89 | 1.03 | 2.13 | 1.68 |
| 61 | 12.21 | O 64% | 1.34 | 1.46 | 2.38 | 1.73 |
| 62 | 12.27 | O 72% | 1.47 | 1.62 | 1.39 | 1.49 |
| 63 | 12.46 | O 69% | 1.11 | 1.64 | 1.78 | 1.51 |
| 64 | 12.51 | O 62% | 1.01 | 1.47 | 1.54 | 1.34 |
| 65 | 12.58 | O 68% | 1.13 | 1.16 | 1.93 | 1.41 |
| 66 | 12.77 | O 72% | 1.55 | 1.43 | 1.34 | 1.44 |
| 67 | 12.86 | O 65% | 2.35 | 0.87 | 1.14 | 1.45 |
| 68 | 12.96 | O 75% | 1.54 | 1.40 | 1.41 | 1.45 |
| 69 | 13.02 | O 69% | 1.14 | 1.41 | 1.41 | 1.32 |
| 70 | 13.11 | O 80% | 1.68 | 1.11 | 2.02 | 1.60 |
| 71 | 13.22 | O 79% | 1.58 | 1.59 | 1.76 | 1.64 |
| 72 | 13.37 | O 70% | 1.34 | 0.82 | 1.23 | 1.13 |
| 73 | 13.50 | O 86% | 1.31 | 0.99 | 1.65 | 1.32 |
| 74 | 13.63 | O 58% | 1.62 | 1.37 | 1.72 | 1.57 |
| 75 | 13.74 | O 77% | 1.37 | 1.19 | 1.61 | 1.39 |
| 76 | 13.87 | O 64% | 1.66 | 2.13 | 1.25 | 1.68 |
| 77 | 14.12 | O 59% | 1.56 | 1.54 | 1.63 | 1.58 |
| 78 | 14.23 | O 62% | 1.32 | 1.22 | 1.51 | 1.35 |
| 79 | 14.42 | O 70% | 1.55 | 1.21 | 1.47 | 1.41 |
| 80 | 14.45 | O 74% | 1.98 | 1.22 | 1.56 | 1.59 |
| 81 | 14.83 | O 78% | 1.52 | 1.72 | 1.64 | 1.63 |
| 82 | 14.92 | O 64% | 1.49 | 1.45 | 1.29 | 1.41 |
| 83 | 15.07 | O 67% | 2.25 | 1.25 | 1.91 | 1.81 |
| 84 | 15.12 | O 55% | 1.06 | 1.56 | 1.62 | 1.41 |
| 85 | 15.38 | O 91% | 1.05 | 0.98 | 1.23 | 1.09 |
| 86 | 15.93 | O 88% | 0.89 | 1.23 | 1.29 | 1.14 |
| 87 | 16.14 | Al 53% | 2.34 | 0.87 | 0.87 | 1.36 |
| 88 | 16.32 | O 70% | 1.67 | 1.16 | 0.89 | 1.24 |
| 89 | 16.44 | O 65% | 1.36 | 0.86 | 1.68 | 1.30 |
| 90 | 16.62 | O 75% | 1.14 | 0.88 | 1.17 | 1.06 |
| 91 | 17.07 | O 52% | 1.17 | 0.88 | 1.17 | 1.07 |
| 92 | 17.12 | O 78% | 0.77 | 0.85 | 1.14 | 0.92 |
| 93 | 17.20 | O 59% | 1.42 | 1.13 | 1.40 | 1.32 |
| 94 | 17.33 | O 63% | 0.73 | 1.06 | 1.40 | 1.06 |
| 95 | 17.37 | O 57% | 0.53 | 0.99 | 1.00 | 0.84 |
| 96 | 17.54 | O 79% | 0.88 | 1.27 | 2.05 | 1.40 |
| 97 | 17.91 | O 68% | 1.13 | 0.72 | 0.98 | 0.94 |
| 98 | 18.03 | O 78% | 1.63 | 0.89 | 2.43 | 1.65 |
| 99 | 18.11 | O 62% | 1.41 | 0.90 | 1.02 | 1.11 |
| 100 | 18.33 | O 88% | 1.32 | 2.93 | 1.01 | 1.75 |
| 101 | 18.48 | O 86% | 0.84 | 1.62 | 1.88 | 1.45 |
| 102 | 18.58 | O 91% | 1.11 | 1.07 | 1.05 | 1.07 |
| 103 | 18.66 | O 93% | 1.19 | 2.34 | 1.54 | 1.69 |
| 104 | 19.29 | O 87% | 1.76 | 1.87 | 1.15 | 1.59 |
| 105 | 19.71 | O 75% | 0.84 | 1.11 | 1.31 | 1.09 |
| 106 | 19.80 | O 76% | 0.83 | 0.80 | 1.22 | 0.95 |
| 107 | 19.98 | O 88% | 2.00 | 1.31 | 1.09 | 1.47 |
| 108 | 20.14 | O 84% | 2.78 | 1.16 | 0.98 | 1.64 |
| 109 | 20.33 | O 85% | 1.77 | 1.23 | 1.17 | 1.39 |
| 110 | 20.68 | O 80% | 1.83 | 1.10 | 1.25 | 1.39 |
| 111 | 20.87 | O 69% | 1.36 | 0.95 | 0.75 | 1.02 |
| 112 | 21.34 | O 87% | 3.58 | 1.19 | 0.84 | 1.87 |
| 113 | 21.49 | O 86% | 1.84 | 1.11 | 1.24 | 1.40 |
| 114 | 21.71 | O 85% | 3.25 | 0.96 | 0.93 | 1.72 |
| 115 | 22.04 | O 88% | 1.67 | 0.80 | 1.43 | 1.30 |
| 116 | 22.54 | O 88% | 1.51 | 1.27 | 0.92 | 1.23 |
| 117 | 22.69 | O 94% | 2.14 | 1.10 | 0.98 | 1.41 |
| 118 | 22.91 | O 91% | 1.96 | 0.74 | 1.20 | 1.30 |
| 119 | 23.33 | O 94% | 1.92 | 1.13 | 1.11 | 1.39 |
| 120 | 23.59 | O 90% | 2.65 | 1.08 | 0.84 | 1.53 |

Over the whole mesh, with the branches numbered by frequency at each wave vector:

| Branch | Range (THz) | Mean γ | Its standard deviation | Heat capacity at 300 K (k) | Mostly |
| --- | --- | --- | --- | --- | --- |
| 1 | 0.38 to 2.50 | 2.89 | 0.66 | 0.990 | Ce 78% |
| 2 | 0.67 to 3.25 | 1.73 | 0.45 | 0.985 | Ce 63% |
| 3 | 1.24 to 3.42 | 1.85 | 0.49 | 0.982 | Ce 70% |
| 4 | 2.37 to 3.54 | 1.72 | 0.43 | 0.978 | Ce 75% |
| 5 | 3.28 to 3.70 | 1.47 | 0.36 | 0.974 | Ce 70% |
| 6 | 3.47 to 3.82 | 1.56 | 0.27 | 0.971 | Ce 75% |
| 7 | 3.71 to 4.17 | 1.79 | 0.30 | 0.968 | Ce 73% |
| 8 | 3.93 to 4.29 | 1.65 | 0.31 | 0.965 | Ce 71% |
| 9 | 4.32 to 4.60 | 1.29 | 0.35 | 0.959 | Ce 43% |
| 10 | 4.49 to 4.73 | 1.37 | 0.35 | 0.956 | Ce 41% |
| 11 | 4.64 to 4.84 | 1.20 | 0.35 | 0.954 | Ce 41% |
| 12 | 4.79 to 5.06 | 1.25 | 0.26 | 0.950 | Ce 40% |
| 13 | 4.91 to 5.25 | 1.08 | 0.34 | 0.947 | Sc 49% |
| 14 | 5.08 to 5.60 | 1.14 | 0.24 | 0.943 | Sc 53% |
| 15 | 5.23 to 5.79 | 1.12 | 0.18 | 0.937 | Sc 53% |
| 16 | 5.51 to 6.03 | 1.04 | 0.20 | 0.932 | Sc 51% |
| 17 | 5.72 to 6.29 | 1.03 | 0.22 | 0.927 | Sc 53% |
| 18 | 5.89 to 6.43 | 1.10 | 0.21 | 0.923 | Sc 53% |
| 19 | 6.14 to 6.54 | 1.03 | 0.21 | 0.918 | Sc 52% |
| 20 | 6.27 to 6.73 | 0.99 | 0.24 | 0.915 | Sc 52% |
| 21 | 6.36 to 6.91 | 0.99 | 0.18 | 0.911 | Sc 52% |
| 22 | 6.57 to 7.15 | 1.01 | 0.17 | 0.906 | Sc 50% |
| 23 | 6.71 to 7.28 | 1.03 | 0.14 | 0.901 | Sc 48% |
| 24 | 6.91 to 7.55 | 1.06 | 0.17 | 0.895 | Sc 43% |
| 25 | 7.34 to 7.77 | 1.36 | 0.16 | 0.888 | O 52% |
| 26 | 7.42 to 7.88 | 1.53 | 0.22 | 0.883 | O 53% |
| 27 | 7.71 to 8.09 | 1.61 | 0.22 | 0.876 | O 56% |
| 28 | 7.89 to 8.25 | 1.48 | 0.18 | 0.871 | O 58% |
| 29 | 8.14 to 8.44 | 1.56 | 0.21 | 0.866 | O 58% |
| 30 | 8.31 to 8.60 | 1.56 | 0.19 | 0.861 | O 56% |
| 31 | 8.46 to 8.79 | 1.61 | 0.22 | 0.856 | O 60% |
| 32 | 8.61 to 8.89 | 1.53 | 0.17 | 0.851 | O 62% |
| 33 | 8.78 to 9.17 | 1.47 | 0.17 | 0.847 | O 64% |
| 34 | 8.93 to 9.28 | 1.45 | 0.17 | 0.843 | O 63% |
| 35 | 9.00 to 9.36 | 1.47 | 0.15 | 0.839 | O 64% |
| 36 | 9.15 to 9.48 | 1.49 | 0.14 | 0.835 | O 64% |
| 37 | 9.27 to 9.59 | 1.48 | 0.14 | 0.831 | O 64% |
| 38 | 9.37 to 9.75 | 1.51 | 0.12 | 0.827 | O 64% |
| 39 | 9.52 to 9.92 | 1.48 | 0.12 | 0.823 | O 64% |
| 40 | 9.66 to 9.99 | 1.50 | 0.13 | 0.818 | O 64% |
| 41 | 9.77 to 10.11 | 1.52 | 0.12 | 0.814 | O 64% |
| 42 | 9.88 to 10.21 | 1.50 | 0.12 | 0.810 | O 65% |
| 43 | 10.03 to 10.32 | 1.52 | 0.13 | 0.805 | O 65% |
| 44 | 10.13 to 10.47 | 1.51 | 0.13 | 0.801 | O 66% |
| 45 | 10.30 to 10.63 | 1.54 | 0.13 | 0.797 | O 67% |
| 46 | 10.41 to 10.74 | 1.57 | 0.12 | 0.792 | O 68% |
| 47 | 10.51 to 10.86 | 1.57 | 0.12 | 0.788 | O 68% |
| 48 | 10.65 to 10.98 | 1.58 | 0.13 | 0.784 | O 68% |
| 49 | 10.75 to 11.13 | 1.59 | 0.12 | 0.779 | O 67% |
| 50 | 10.88 to 11.28 | 1.65 | 0.12 | 0.774 | O 66% |
| 51 | 11.05 to 11.38 | 1.64 | 0.11 | 0.769 | O 66% |
| 52 | 11.20 to 11.52 | 1.63 | 0.10 | 0.764 | O 66% |
| 53 | 11.32 to 11.73 | 1.64 | 0.10 | 0.760 | O 66% |
| 54 | 11.44 to 11.79 | 1.61 | 0.11 | 0.755 | O 66% |
| 55 | 11.55 to 11.92 | 1.60 | 0.11 | 0.751 | O 65% |
| 56 | 11.67 to 12.03 | 1.57 | 0.11 | 0.746 | O 64% |
| 57 | 11.80 to 12.19 | 1.57 | 0.11 | 0.742 | O 63% |
| 58 | 11.91 to 12.33 | 1.54 | 0.10 | 0.737 | O 62% |
| 59 | 12.03 to 12.48 | 1.55 | 0.10 | 0.733 | O 62% |
| 60 | 12.12 to 12.58 | 1.55 | 0.10 | 0.729 | O 62% |
| 61 | 12.22 to 12.71 | 1.53 | 0.11 | 0.725 | O 62% |
| 62 | 12.31 to 12.76 | 1.51 | 0.10 | 0.722 | O 61% |
| 63 | 12.41 to 12.89 | 1.48 | 0.10 | 0.718 | O 60% |
| 64 | 12.53 to 12.99 | 1.48 | 0.10 | 0.714 | O 60% |
| 65 | 12.63 to 13.09 | 1.47 | 0.09 | 0.710 | O 62% |
| 66 | 12.69 to 13.20 | 1.45 | 0.08 | 0.706 | O 62% |
| 67 | 12.86 to 13.30 | 1.43 | 0.08 | 0.701 | O 63% |
| 68 | 12.98 to 13.40 | 1.43 | 0.09 | 0.697 | O 62% |
| 69 | 13.05 to 13.55 | 1.44 | 0.10 | 0.693 | O 63% |
| 70 | 13.18 to 13.70 | 1.42 | 0.10 | 0.688 | O 63% |
| 71 | 13.28 to 13.83 | 1.44 | 0.11 | 0.683 | O 64% |
| 72 | 13.39 to 13.97 | 1.42 | 0.11 | 0.678 | O 63% |
| 73 | 13.53 to 14.07 | 1.40 | 0.09 | 0.673 | O 65% |
| 74 | 13.67 to 14.23 | 1.37 | 0.10 | 0.669 | O 64% |
| 75 | 13.79 to 14.36 | 1.38 | 0.13 | 0.664 | O 67% |
| 76 | 13.90 to 14.48 | 1.40 | 0.14 | 0.659 | O 66% |
| 77 | 14.12 to 14.60 | 1.39 | 0.12 | 0.654 | O 65% |
| 78 | 14.29 to 14.75 | 1.35 | 0.11 | 0.649 | O 66% |
| 79 | 14.44 to 14.92 | 1.36 | 0.13 | 0.643 | O 67% |
| 80 | 14.52 to 15.04 | 1.36 | 0.13 | 0.637 | O 65% |
| 81 | 14.84 to 15.16 | 1.36 | 0.12 | 0.632 | O 69% |
| 82 | 14.94 to 15.28 | 1.35 | 0.11 | 0.628 | O 68% |
| 83 | 15.09 to 15.45 | 1.35 | 0.13 | 0.623 | O 69% |
| 84 | 15.14 to 15.59 | 1.38 | 0.12 | 0.618 | O 69% |
| 85 | 15.34 to 15.91 | 1.31 | 0.12 | 0.611 | O 69% |
| 86 | 15.54 to 16.07 | 1.29 | 0.12 | 0.605 | O 69% |
| 87 | 15.69 to 16.17 | 1.25 | 0.08 | 0.599 | O 70% |
| 88 | 15.81 to 16.34 | 1.24 | 0.11 | 0.594 | O 70% |
| 89 | 15.98 to 16.51 | 1.25 | 0.10 | 0.587 | O 72% |
| 90 | 16.17 to 16.70 | 1.18 | 0.12 | 0.580 | O 71% |
| 91 | 16.26 to 16.91 | 1.16 | 0.11 | 0.574 | O 70% |
| 92 | 16.44 to 17.07 | 1.19 | 0.17 | 0.568 | O 69% |
| 93 | 16.57 to 17.27 | 1.25 | 0.17 | 0.560 | O 77% |
| 94 | 16.95 to 17.42 | 1.22 | 0.12 | 0.553 | O 78% |
| 95 | 17.19 to 17.61 | 1.42 | 0.18 | 0.544 | O 83% |
| 96 | 17.40 to 17.84 | 1.38 | 0.18 | 0.535 | O 85% |
| 97 | 17.69 to 18.04 | 1.35 | 0.18 | 0.528 | O 86% |
| 98 | 17.78 to 18.22 | 1.33 | 0.15 | 0.522 | O 86% |
| 99 | 18.04 to 18.35 | 1.29 | 0.17 | 0.516 | O 84% |
| 100 | 18.17 to 18.55 | 1.30 | 0.20 | 0.510 | O 84% |
| 101 | 18.37 to 18.83 | 1.25 | 0.19 | 0.503 | O 84% |
| 102 | 18.50 to 19.01 | 1.29 | 0.18 | 0.496 | O 84% |
| 103 | 18.61 to 19.20 | 1.27 | 0.17 | 0.490 | O 83% |
| 104 | 18.87 to 19.54 | 1.21 | 0.16 | 0.482 | O 82% |
| 105 | 18.98 to 19.80 | 1.26 | 0.15 | 0.474 | O 83% |
| 106 | 19.28 to 20.06 | 1.22 | 0.13 | 0.467 | O 84% |
| 107 | 19.45 to 20.13 | 1.22 | 0.16 | 0.461 | O 84% |
| 108 | 19.53 to 20.34 | 1.20 | 0.17 | 0.455 | O 82% |
| 109 | 19.80 to 20.52 | 1.33 | 0.21 | 0.447 | O 83% |
| 110 | 19.95 to 20.98 | 1.34 | 0.15 | 0.437 | O 83% |
| 111 | 20.54 to 21.20 | 1.44 | 0.10 | 0.427 | O 83% |
| 112 | 20.80 to 21.50 | 1.55 | 0.15 | 0.418 | O 84% |
| 113 | 21.42 to 22.06 | 1.54 | 0.10 | 0.398 | O 84% |
| 114 | 21.77 to 22.67 | 1.47 | 0.07 | 0.380 | O 86% |
| 115 | 22.05 to 22.90 | 1.43 | 0.06 | 0.373 | O 85% |
| 116 | 22.49 to 23.15 | 1.44 | 0.08 | 0.364 | O 86% |
| 117 | 22.71 to 23.60 | 1.40 | 0.05 | 0.355 | O 86% |
| 118 | 22.95 to 23.92 | 1.35 | 0.04 | 0.345 | O 85% |
| 119 | 23.35 to 24.64 | 1.38 | 0.04 | 0.331 | O 83% |
| 120 | 23.62 to 25.15 | 1.31 | 0.11 | 0.320 | O 80% |

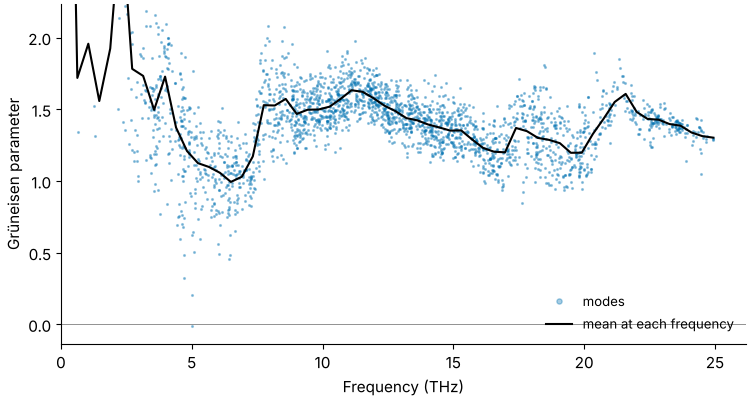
The volume Grüneisen parameters of 2,500 modes of F3 picked at random from the mesh, of which 20 lie outside the plot. A positive one softens as the crystal swells. Modes with a negative one hold 0.0% of the heat capacity at 300 K.

#### Expansion to first order

Warming at a fixed cell builds up a thermal pressure, positive in compression, whose slope with temperature is Σ c·γᵢ/V over the modes, where c is a mode's heat capacity. Letting the cell yield turns that into α = S·Σ c·γ/V. At 300 K, Cv = 2.1331 k per atom and V = 9.926 Å³ per atom, so Cv/V = 2.9670 MPa/K.

| Direction | γ, weighted by heat capacity | Thermal pressure's slope (MPa/K) | α (10⁻⁶/K) |
| --- | --- | --- | --- |
| xx | 1.376 | 4.081 | 4.60 |
| yy | 1.448 | 4.297 | 8.32 |
| zz | 1.439 | 4.270 | 7.23 |
| yz | −0.024 | −0.072 | −1.12 |
| xz | 0.000 | −0.001 | −0.31 |
| xy | −0.007 | −0.020 | −0.34 |

The first three add up to a volume coefficient of 20.1×10⁻⁶/K, and the shears are engineering strains. The tensor's principal values are 4.6, 7.0, 8.6×10⁻⁶/K. Zero-point motion alone swells the static cell by 0.83% in volume. The heat capacity at constant pressure adds T·V·α·C·α, which is 0.0184 k per atom at 300 K.

| T (K) | γ = αBV/Cv | α along a (10⁻⁶/K) | along b | along c | α volume | Volume over the static one (%) | Cp (J/(K mol of atoms)) |
| --- | --- | --- | --- | --- | --- | --- | --- |
| 30 | 1.881 | 0.32 | 0.25 | −0.04 | 0.52 | 0.827 | 0.346 |
| 40 | 1.735 | 0.50 | 0.53 | 0.03 | 1.06 | 0.828 | 0.770 |
| 50 | 1.631 | 0.66 | 0.85 | 0.19 | 1.70 | 0.829 | 1.312 |
| 75 | 1.508 | 1.03 | 1.78 | 0.81 | 3.62 | 0.836 | 3.019 |
| 100 | 1.472 | 1.42 | 2.81 | 1.69 | 5.92 | 0.848 | 5.057 |
| 125 | 1.459 | 1.83 | 3.86 | 2.67 | 8.37 | 0.866 | 7.215 |
| 150 | 1.451 | 2.28 | 4.83 | 3.63 | 10.74 | 0.890 | 9.317 |
| 200 | 1.440 | 3.17 | 6.41 | 5.24 | 14.82 | 0.954 | 12.985 |
| 250 | 1.432 | 3.96 | 7.53 | 6.41 | 17.90 | 1.036 | 15.802 |
| 300 | 1.427 | 4.60 | 8.32 | 7.23 | 20.15 | 1.132 | 17.889 |
| 350 | 1.423 | 5.10 | 8.87 | 7.81 | 21.78 | 1.237 | 19.433 |
| 400 | 1.420 | 5.49 | 9.28 | 8.23 | 22.99 | 1.349 | 20.591 |
| 450 | 1.419 | 5.78 | 9.57 | 8.54 | 23.89 | 1.466 | 21.475 |
| 500 | 1.417 | 6.02 | 9.80 | 8.77 | 24.58 | 1.587 | 22.164 |
| 600 | 1.415 | 6.35 | 10.11 | 9.09 | 25.54 | 1.838 | 23.157 |
| 700 | 1.414 | 6.56 | 10.30 | 9.29 | 26.15 | 2.097 | 23.831 |
| 800 | 1.413 | 6.71 | 10.43 | 9.42 | 26.57 | 2.361 | 24.320 |
| 900 | 1.413 | 6.82 | 10.52 | 9.52 | 26.86 | 2.628 | 24.694 |
| 1000 | 1.412 | 6.89 | 10.59 | 9.59 | 27.07 | 2.897 | 24.995 |

Under 30 K the mesh is too coarse for the few modes that count.

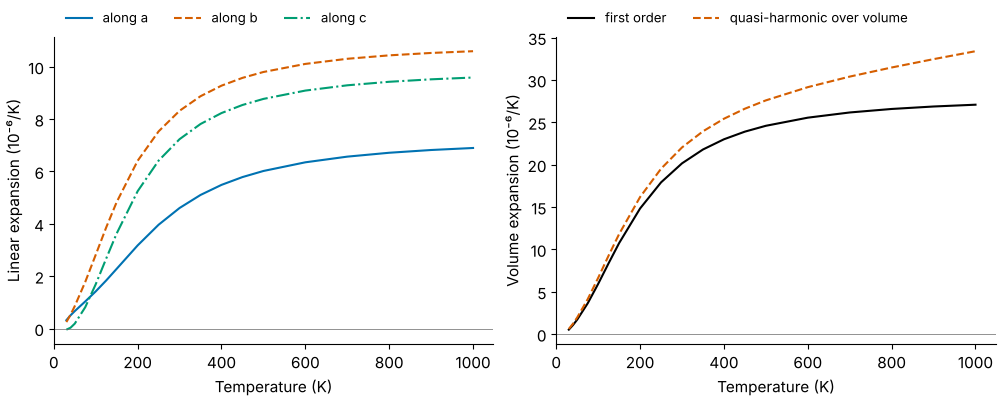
The coefficients of thermal expansion of F3, along the conventional cell's axes to first order (left) and of its volume (right). The quasi-harmonic curve ends where its least free energy leaves the volumes in the fit, or at 1,000 K.

#### The quasi-harmonic approximation over volume

At each of these volumes the cell's shape and the atoms were relaxed in the static potential, and the phonons were calculated again. Energies are in meV per atom, the static one being measured from the static minimum.

| Change (%) | Volume (Å³/atom) | Static energy | Static pressure (GPa) | Lowest mode (THz) | Mean (THz) | Phonons' free energy at 0 K | 300 K | 600 K | 900 K | In the fit |
| --- | --- | --- | --- | --- | --- | --- | --- | --- | --- | --- |
| −3.5 | 9.579 | 8.51 | 8.110 | 0.45 | 13.191 | 81.83 | 64.69 | −1.89 | −104.14 | yes |
| −2.0 | 9.728 | 2.70 | 4.442 | 0.42 | 12.913 | 80.11 | 62.41 | −5.53 | −109.31 | yes |
| −1.0 | 9.827 | 0.66 | 2.161 | 0.40 | 12.734 | 78.99 | 60.92 | −7.93 | −112.73 | yes |
| 0.0 | 9.926 | 0.00 | 0.000 | 0.38 | 12.559 | 77.91 | 59.45 | −10.30 | −116.12 | yes |
| 1.0 | 10.025 | 0.64 | −2.044 | 0.36 | 12.387 | 76.84 | 57.97 | −12.72 | −119.58 | yes |
| 2.0 | 10.125 | 2.51 | −3.969 | 0.32 | 12.217 | 75.79 | 56.49 | −15.16 | −123.08 | yes |
| 3.5 | 10.273 | 7.45 | −6.629 | 0.24 | 11.972 | 74.27 | 54.29 | −18.81 | −128.34 | yes |
| 5.0 | 10.422 | 14.74 | −8.990 | 0.09i | 11.743 | 72.84 | 52.17 | −22.37 | −133.47 | no |
| 7.0 | 10.621 | 27.52 | −11.492 | 0.42i | 11.486 | 71.26 | 49.65 | −26.71 | −139.76 | no |
| 9.5 | 10.869 | 46.28 | −12.247 | 0.75i | 11.443 | 70.98 | 49.09 | −27.73 | −141.27 | no |

Modes that are imaginary or under 0.1 THz are left out of the sums, and take their entropy with them. So the fit uses the longest run of volumes round the static one in which a real lowest mode keeps a third of its frequency, the share that is left out changes by under 0.05%, the cell relaxed, and the results lie on smooth curves.

The static energy is fitted by a third-order Birch–Murnaghan curve, which gives the calculated pressures within 0.03 GPa, and the phonons' free energy by a parabola, which misses it at 300 K by at most 0.013 meV per atom. Their sum F is least at the equilibrium volume. There B = V·∂²F/∂V², α = (∂s/∂V)/B with s the entropy, and Cp = Cv + T·V·B·α².

| T (K) | Volume (Å³/atom) | B (GPa) | α volume (10⁻⁶/K) | The same to first order | Cp (J/(K mol of atoms)) |
| --- | --- | --- | --- | --- | --- |
| 0 | 10.0091 | 205.3 | 0.0 | 0.0 | 0.000 |
| 50 | 10.0093 | 205.2 | 2.0 | 1.7 | 1.351 |
| 75 | 10.0101 | 205.0 | 4.1 | 3.6 | 3.093 |
| 100 | 10.0113 | 204.7 | 6.6 | 5.9 | 5.167 |
| 125 | 10.0134 | 204.3 | 9.3 | 8.4 | 7.355 |
| 150 | 10.0160 | 203.8 | 11.8 | 10.7 | 9.479 |
| 200 | 10.0232 | 202.5 | 16.2 | 14.8 | 13.169 |
| 250 | 10.0320 | 201.1 | 19.5 | 17.9 | 15.991 |
| 300 | 10.0426 | 199.6 | 22.0 | 20.1 | 18.078 |
| 350 | 10.0541 | 198.1 | 23.9 | 21.8 | 19.621 |
| 400 | 10.0666 | 196.5 | 25.4 | 23.0 | 20.778 |
| 450 | 10.0796 | 194.9 | 26.6 | 23.9 | 21.663 |
| 500 | 10.0933 | 193.3 | 27.6 | 24.6 | 22.356 |
| 600 | 10.1220 | 190.1 | 29.1 | 25.5 | 23.363 |
| 700 | 10.1522 | 186.7 | 30.4 | 26.2 | 24.063 |
| 800 | 10.1837 | 183.4 | 31.5 | 26.6 | 24.586 |
| 900 | 10.2163 | 180.0 | 32.4 | 26.9 | 25.005 |
| 1000 | 10.2498 | 176.6 | 33.4 | 27.1 | 25.359 |

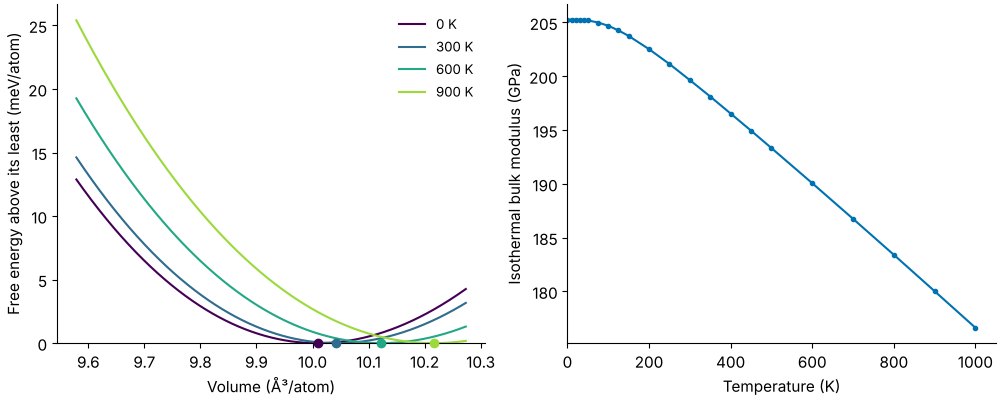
The fitted quasi-harmonic free energy of F3 against volume, each curve measured from its own lowest value, with a dot on each minimum that lies inside the range (left). The bulk modulus is the curvature at the minimum (right).

#### Error bars

The first-order calculation was repeated with a supercell of 320 atoms, a mesh of 6×6×6 and strains of ±1.0%. Its lowest mode is 0.68 THz. At 300 K the two runs give the following.

| Run | α along a (10⁻⁶/K) | along b | along c | α volume | γ = αBV/Cv | Static B (GPa) | Cp (J/(K mol of atoms)) | Entropy (J/(K mol of atoms)) |
| --- | --- | --- | --- | --- | --- | --- | --- | --- |
| Main | 4.60 | 8.32 | 7.23 | 20.15 | 1.43 | 210.10 | 17.89 | 14.77 |
| Repeated | 4.58 | 8.57 | 7.33 | 20.47 | 1.45 | 210.06 | 17.90 | 14.78 |

The fit over volume was repeated without an outer volume.

| Fit | B (GPa) | α volume (10⁻⁶/K) |
| --- | --- | --- |
| All volumes | 199.64 | 22.03 |
| Without the smallest | 198.86 | 22.12 |
| Without the largest | 200.85 | 21.74 |

| Value | Source | Arithmetic | Change |
| --- | --- | --- | --- |
| Volume expansion, first order (10⁻⁶/K) | supercell, mesh and strain | 20.47 − 20.15 | 0.32 |
| Volume expansion, first order (10⁻⁶/K) | the two theories | 22.03 − 20.15 | 1.88 |
| Volume expansion, quasi-harmonic over volume (10⁻⁶/K) | the two theories | 20.15 − 22.03 | −1.88 |
| Volume expansion, quasi-harmonic over volume (10⁻⁶/K) | the fit's range | 21.74 − 22.03 | −0.29 |
| Grüneisen parameter, αBV/Cv | supercell, mesh and strain | 1.45 − 1.43 | 0.02 |
| Grüneisen parameter, αBV/Cv | the two theories | 1.88 × 0.0708, which is BV/Cv in 10⁶ K | 0.13 |
| Cp (J/(K mol of atoms)) | supercell, mesh and strain | 17.90 − 17.89 | 0.01 |
| Cp (J/(K mol of atoms)) | the expansion's bar | 2 × 1.91/20.15 × 0.15, which is Cp − Cv | 0.03 |
| Vibrational entropy (J/(K mol of atoms)) | supercell, mesh and strain | 14.78 − 14.77 | 0.01 |
| Static bulk modulus (GPa) | supercell, mesh and strain | 210.06 − 210.10 | −0.04 |
| Bulk modulus, quasi-harmonic over volume (GPa) | the fit's range | 200.85 − 199.64 | 1.21 |

A value's bar is the root of the sum of the squares of its changes, and at least one in the last place that is printed.

### The polymorph's values

| At 300 K | Value | Error bar | The bar covers |
| --- | --- | --- | --- |
| Volume expansion, first order (10⁻⁶/K) | 20.1 | ±1.9 | supercell, mesh and strain; the two theories |
| Volume expansion, quasi-harmonic over volume (10⁻⁶/K) | 22.0 | ±1.9 | the two theories; the fit's range |
| Grüneisen parameter, αBV/Cv | 1.43 | ±0.13 | supercell, mesh and strain; the two theories |
| Cp (J/(K mol of atoms)) | 17.89 | ±0.03 | supercell, mesh and strain; the expansion's bar |
| Vibrational entropy (J/(K mol of atoms)) | 14.77 | ±0.01 | supercell, mesh and strain |
| Static bulk modulus (GPa) | 210.1 | ±0.1 | supercell, mesh and strain |
| Bulk modulus, quasi-harmonic over volume (GPa) | 199.6 | ±1.2 | the fit's range |
| Cp (J/(g K)) | 0.575 | ±0.001 | supercell, mesh and strain; the expansion's bar |
| Debye temperature of the hot limit, from the mean square frequency (K) | 849 | not calculated | nothing |

The linear expansion of F3 at 300 K, to first order and in 10⁻⁶/K, is:

| Run | Along a | Along b | Along c | Least principal value | Middle | Greatest |
| --- | --- | --- | --- | --- | --- | --- |
| Main | 4.6 | 8.3 | 7.2 | 4.6 | 7.0 | 8.6 |
| Repeated with other settings | 4.6 | 8.6 | 7.3 | 4.6 | 7.2 | 8.7 |

No bar covers anharmonicity beyond the quasi-harmonic level or the functional's error. The potential has no spins, so magnetic order, its heat capacity and its coupling to the lattice are left out. No separate long-range electric term is added to the phonons, so the splitting of longitudinal from transverse optical modes is missing at Γ and rough near it. Values above room temperature assume that the phase survives.

## Thermal conductivity of the lattice of polymorph F3

The phonons here are calculated in the learned interatomic potential that was used for the structure search.

Phonons carry heat in two ways. Each mode travels as a particle until it is scattered, which gives κ = Σ c·v·v·τ/V from its heat capacity c, group velocity v and lifetime τ. Where branches lie closer together than their widths, heat also passes between them like a wave. That second part, the coherence, comes from the terms of the Green–Kubo formula that join two different branches at one wave vector, each weighted by a Lorentzian of their difference in frequency with the sum of their widths. It is negligible in simple crystals, but its share grows with temperature, and it can dominate in large or soft cells. Both need the modes' widths, and so the cubic part of the energy.

Polymorph F3's values are those of ordering F3-1 (P1, 40 atoms) alone. It stands for 100% of the weight at 300 K, which is its own and that of any other orderings that weren't calculated and are assigned to it. It is periodic, so disorder among the sites isn't included.

### Polymorph F3

The structure (40 atoms in the primitive cell) is at rest in the potential, and its harmonic constants come from a supercell of 600 atoms.

#### How anharmonic it is

Six supercells were drawn at each temperature from the harmonic phonons' own distribution of displacements, with zero-point motion and without modes under 0.3 THz. The measure is the rms of the force that the harmonic constants miss, over the rms of the whole force. Perturbation theory is taken here to be rough where that passes 0.4.

| T (K) | All atoms | O | Al | Sc | Ce |
| --- | --- | --- | --- | --- | --- |
| 100 | 0.163 | 0.150 | 0.193 | 0.170 | 0.137 |
| 300 | 0.203 | 0.193 | 0.221 | 0.221 | 0.182 |
| 600 | 0.266 | 0.262 | 0.277 | 0.259 | 0.263 |

#### Third-order force constants

Each atom of the primitive cell was moved by ±0.03 Å along each axis, together with each atom within 4.76 Å of it, in a supercell of 160 atoms. That took 68,688 supercells. From the force F on a third atom, Φ = −[F(+,+) − F(+,−) − F(−,+) + F(−,−)]/(4h²), where h is the step. The constants were kept for the 43,720 ordered sets of three atoms, the first in the primitive cell, that all lie within that range of one another. They should not depend on the order of the three, and averaging over the orders changed them by 0.63%. They should also sum to zero over any one atom, since moving the whole crystal costs nothing. The cut-off breaks that rule slightly, and restoring it changed them by 1.61%.

#### Widths

A mode decays into two others, or merges with one, at a rate given by the golden rule, and its width is that rate over 2π. The sum runs over a mesh of 125 wave vectors, of which 63 are distinct, with tetrahedra for the conservation of energy. Natural isotopes add a width that doesn't depend on temperature. Widths here are full widths in THz, and a lifetime is τ = 1/(2π × width). These are the optical modes at Γ. The rule fails for a mode that is wider than its frequency, and overstates the isotopes' width in a flat branch. No separate long-range electric term is added to the phonons, so the splitting of longitudinal from transverse optical modes is missing at Γ and rough near it.

| Mode | THz | Width at 100 K | 300 K | 600 K | From isotopes | Lifetime at 300 K (ps) |
| --- | --- | --- | --- | --- | --- | --- |
| 4 | 2.33 | 0.0093 | 0.0533 | 0.1188 | 0.0003 | 2.97 |
| 5 | 3.27 | 0.0154 | 0.0861 | 0.1890 | 0.0004 | 1.84 |
| 6 | 3.76 | 0.0049 | 0.0360 | 0.0828 | 0.0001 | 4.41 |
| 7 | 3.87 | 0.0075 | 0.0483 | 0.1090 | 0.0009 | 3.24 |
| 8 | 4.13 | 0.0067 | 0.0445 | 0.1007 | 0.0005 | 3.54 |
| 9 | 4.34 | 0.0093 | 0.0621 | 0.1436 | 0.0000 | 2.56 |
| 10 | 4.59 | 0.0096 | 0.0622 | 0.1412 | 0.0006 | 2.54 |
| 11 | 4.69 | 0.0116 | 0.0734 | 0.1659 | 0.0001 | 2.17 |
| 12 | 4.90 | 0.0083 | 0.0564 | 0.1287 | 0.0005 | 2.79 |
| 13 | 5.01 | 0.0143 | 0.0935 | 0.2109 | 0.0001 | 1.70 |
| 14 | 5.19 | 0.0130 | 0.0851 | 0.1930 | 0.0000 | 1.87 |
| 15 | 5.64 | 0.0103 | 0.0771 | 0.1790 | 0.0000 | 2.06 |
| 16 | 5.85 | 0.0224 | 0.1236 | 0.2766 | 0.0000 | 1.29 |
| 17 | 6.03 | 0.0125 | 0.0876 | 0.2041 | 0.0000 | 1.82 |
| 18 | 6.45 | 0.0354 | 0.1458 | 0.3135 | 0.0001 | 1.09 |
| 19 | 6.57 | 0.0141 | 0.0804 | 0.1830 | 0.0000 | 1.98 |
| 20 | 6.70 | 0.0220 | 0.1094 | 0.2444 | 0.0000 | 1.46 |
| 21 | 6.91 | 0.0133 | 0.0883 | 0.2049 | 0.0000 | 1.80 |
| 22 | 7.02 | 0.0164 | 0.1008 | 0.2293 | 0.0001 | 1.58 |
| 23 | 7.18 | 0.0176 | 0.0982 | 0.2227 | 0.0000 | 1.62 |
| 24 | 7.24 | 0.0200 | 0.1090 | 0.2450 | 0.0001 | 1.46 |
| 25 | 7.39 | 0.0192 | 0.1131 | 0.2580 | 0.0000 | 1.41 |
| 26 | 7.62 | 0.0229 | 0.1190 | 0.2689 | 0.0001 | 1.34 |
| 27 | 7.93 | 0.0232 | 0.1252 | 0.2848 | 0.0002 | 1.27 |
| 28 | 8.06 | 0.0278 | 0.1365 | 0.3065 | 0.0001 | 1.17 |
| 29 | 8.28 | 0.0156 | 0.0931 | 0.2162 | 0.0001 | 1.71 |
| 30 | 8.30 | 0.0421 | 0.1786 | 0.3924 | 0.0002 | 0.890 |
| 31 | 8.58 | 0.0343 | 0.1419 | 0.3108 | 0.0002 | 1.12 |
| 32 | 8.70 | 0.0290 | 0.1372 | 0.3080 | 0.0002 | 1.16 |
| 33 | 8.87 | 0.0411 | 0.1613 | 0.3514 | 0.0004 | 0.984 |
| 34 | 9.00 | 0.0369 | 0.1643 | 0.3654 | 0.0002 | 0.967 |
| 35 | 9.12 | 0.0361 | 0.1454 | 0.3178 | 0.0003 | 1.09 |
| 36 | 9.27 | 0.0404 | 0.1674 | 0.3673 | 0.0004 | 0.949 |
| 37 | 9.38 | 0.0253 | 0.1031 | 0.2279 | 0.0004 | 1.54 |
| 38 | 9.51 | 0.0381 | 0.1541 | 0.3396 | 0.0005 | 1.03 |
| 39 | 9.63 | 0.0322 | 0.1253 | 0.2743 | 0.0002 | 1.27 |
| 40 | 9.89 | 0.0534 | 0.1793 | 0.3808 | 0.0006 | 0.885 |
| 41 | 10.01 | 0.0470 | 0.1721 | 0.3716 | 0.0002 | 0.924 |
| 42 | 10.10 | 0.0392 | 0.1412 | 0.3062 | 0.0005 | 1.12 |
| 43 | 10.30 | 0.0386 | 0.1524 | 0.3325 | 0.0003 | 1.04 |
| 44 | 10.39 | 0.0393 | 0.1581 | 0.3461 | 0.0006 | 1.00 |
| 45 | 10.57 | 0.0341 | 0.1326 | 0.2926 | 0.0006 | 1.19 |
| 46 | 10.60 | 0.0542 | 0.1898 | 0.4080 | 0.0005 | 0.837 |
| 47 | 10.86 | 0.0371 | 0.1222 | 0.2605 | 0.0003 | 1.30 |
| 48 | 10.96 | 0.0487 | 0.1607 | 0.3434 | 0.0005 | 0.987 |
| 49 | 11.04 | 0.0350 | 0.1262 | 0.2724 | 0.0004 | 1.26 |
| 50 | 11.18 | 0.0510 | 0.1659 | 0.3528 | 0.0002 | 0.958 |
| 51 | 11.27 | 0.0568 | 0.1946 | 0.4176 | 0.0005 | 0.816 |
| 52 | 11.36 | 0.0571 | 0.1895 | 0.4053 | 0.0006 | 0.837 |
| 53 | 11.48 | 0.0477 | 0.1583 | 0.3388 | 0.0008 | 1.00 |
| 54 | 11.56 | 0.0497 | 0.1563 | 0.3310 | 0.0004 | 1.02 |
| 55 | 11.60 | 0.0545 | 0.1730 | 0.3672 | 0.0007 | 0.916 |
| 56 | 11.72 | 0.0555 | 0.1705 | 0.3568 | 0.0005 | 0.931 |
| 57 | 11.74 | 0.0627 | 0.2020 | 0.4288 | 0.0005 | 0.786 |
| 58 | 11.94 | 0.0535 | 0.1623 | 0.3416 | 0.0006 | 0.977 |
| 59 | 12.02 | 0.0520 | 0.1666 | 0.3551 | 0.0006 | 0.952 |
| 60 | 12.16 | 0.0547 | 0.1702 | 0.3583 | 0.0006 | 0.931 |
| 61 | 12.21 | 0.0544 | 0.1641 | 0.3443 | 0.0005 | 0.967 |
| 62 | 12.27 | 0.0416 | 0.1429 | 0.3079 | 0.0006 | 1.11 |
| 63 | 12.46 | 0.0557 | 0.1702 | 0.3602 | 0.0007 | 0.931 |
| 64 | 12.51 | 0.0556 | 0.1645 | 0.3459 | 0.0006 | 0.964 |
| 65 | 12.58 | 0.0546 | 0.1610 | 0.3366 | 0.0008 | 0.983 |
| 66 | 12.77 | 0.0531 | 0.1675 | 0.3574 | 0.0010 | 0.945 |
| 67 | 12.86 | 0.0475 | 0.1449 | 0.3052 | 0.0006 | 1.09 |
| 68 | 12.96 | 0.0752 | 0.2024 | 0.4134 | 0.0006 | 0.784 |
| 69 | 13.02 | 0.0581 | 0.1700 | 0.3554 | 0.0007 | 0.932 |
| 70 | 13.11 | 0.0686 | 0.1932 | 0.4011 | 0.0009 | 0.820 |
| 71 | 13.22 | 0.0782 | 0.2183 | 0.4525 | 0.0008 | 0.726 |
| 72 | 13.37 | 0.0728 | 0.1918 | 0.3934 | 0.0006 | 0.827 |
| 73 | 13.50 | 0.0729 | 0.1864 | 0.3769 | 0.0006 | 0.851 |
| 74 | 13.63 | 0.0686 | 0.1893 | 0.3887 | 0.0008 | 0.837 |
| 75 | 13.74 | 0.0622 | 0.1679 | 0.3447 | 0.0009 | 0.943 |
| 76 | 13.87 | 0.0665 | 0.1968 | 0.4126 | 0.0005 | 0.806 |
| 77 | 14.12 | 0.0692 | 0.1919 | 0.3964 | 0.0005 | 0.827 |
| 78 | 14.23 | 0.0673 | 0.1729 | 0.3524 | 0.0007 | 0.917 |
| 79 | 14.42 | 0.0724 | 0.1850 | 0.3753 | 0.0010 | 0.856 |
| 80 | 14.45 | 0.0852 | 0.2315 | 0.4741 | 0.0010 | 0.685 |
| 81 | 14.83 | 0.0968 | 0.2466 | 0.4987 | 0.0008 | 0.643 |
| 82 | 14.92 | 0.0977 | 0.2374 | 0.4746 | 0.0006 | 0.669 |
| 83 | 15.07 | 0.0983 | 0.2675 | 0.5483 | 0.0008 | 0.593 |
| 84 | 15.12 | 0.0996 | 0.2545 | 0.5117 | 0.0007 | 0.624 |
| 85 | 15.38 | 0.1034 | 0.2181 | 0.4217 | 0.0014 | 0.725 |
| 86 | 15.93 | 0.0773 | 0.1628 | 0.3143 | 0.0010 | 0.971 |
| 87 | 16.14 | 0.0730 | 0.1597 | 0.3113 | 0.0005 | 0.993 |
| 88 | 16.32 | 0.1011 | 0.2045 | 0.3897 | 0.0005 | 0.776 |
| 89 | 16.44 | 0.1123 | 0.2248 | 0.4273 | 0.0007 | 0.706 |
| 90 | 16.62 | 0.0970 | 0.1947 | 0.3708 | 0.0009 | 0.814 |
| 91 | 17.07 | 0.1132 | 0.2186 | 0.4117 | 0.0008 | 0.725 |
| 92 | 17.12 | 0.1356 | 0.2460 | 0.4552 | 0.0005 | 0.646 |
| 93 | 17.20 | 0.1174 | 0.2303 | 0.4355 | 0.0005 | 0.689 |
| 94 | 17.33 | 0.1441 | 0.2672 | 0.4974 | 0.0005 | 0.595 |
| 95 | 17.37 | 0.1330 | 0.2398 | 0.4433 | 0.0007 | 0.662 |
| 96 | 17.54 | 0.1872 | 0.3588 | 0.6725 | 0.0006 | 0.443 |
| 97 | 17.91 | 0.1376 | 0.2447 | 0.4509 | 0.0006 | 0.649 |
| 98 | 18.03 | 0.2020 | 0.3865 | 0.7265 | 0.0025 | 0.409 |
| 99 | 18.11 | 0.1412 | 0.2545 | 0.4702 | 0.0010 | 0.623 |
| 100 | 18.33 | 0.2057 | 0.4024 | 0.7596 | 0.0046 | 0.391 |
| 101 | 18.48 | 0.2121 | 0.3830 | 0.7061 | 0.0016 | 0.414 |
| 102 | 18.58 | 0.1718 | 0.3019 | 0.5536 | 0.0015 | 0.525 |
| 103 | 18.66 | 0.2287 | 0.4228 | 0.7864 | 0.0023 | 0.374 |
| 104 | 19.29 | 0.2192 | 0.3982 | 0.7369 | 0.0011 | 0.399 |
| 105 | 19.71 | 0.2347 | 0.3949 | 0.7142 | 0.0013 | 0.402 |
| 106 | 19.80 | 0.2392 | 0.3961 | 0.7129 | 0.0011 | 0.401 |
| 107 | 19.98 | 0.2963 | 0.4862 | 0.8720 | 0.0018 | 0.326 |
| 108 | 20.14 | 0.2466 | 0.4236 | 0.7693 | 0.0019 | 0.374 |
| 109 | 20.33 | 0.2618 | 0.4358 | 0.7849 | 0.0017 | 0.364 |
| 110 | 20.68 | 0.2889 | 0.4876 | 0.8815 | 0.0024 | 0.325 |
| 111 | 20.87 | 0.1762 | 0.2879 | 0.5149 | 0.0012 | 0.551 |
| 112 | 21.34 | 0.2526 | 0.4272 | 0.7702 | 0.0023 | 0.370 |
| 113 | 21.49 | 0.2911 | 0.4697 | 0.8336 | 0.0006 | 0.338 |
| 114 | 21.71 | 0.2708 | 0.4366 | 0.7753 | 0.0020 | 0.363 |
| 115 | 22.04 | 0.2661 | 0.4199 | 0.7402 | 0.0008 | 0.378 |
| 116 | 22.54 | 0.2954 | 0.4476 | 0.7785 | 0.0065 | 0.350 |
| 117 | 22.69 | 0.2493 | 0.3839 | 0.6698 | 0.0045 | 0.410 |
| 118 | 22.91 | 0.2908 | 0.4352 | 0.7533 | 0.0023 | 0.364 |
| 119 | 23.33 | 0.2424 | 0.3769 | 0.6577 | 0.0046 | 0.417 |
| 120 | 23.59 | 0.1939 | 0.2904 | 0.5012 | 0.0062 | 0.537 |

Over the whole mesh at 300 K, with the branches numbered by frequency and the means weighted by heat capacity:

| Branch | Mean THz | Heat capacity (kJ/(m³ K)) | Mean speed (km/s) | Mean width (THz) | Particle conductivity (mW/(m K)) |
| --- | --- | --- | --- | --- | --- |
| 1 | 2.13 | 34.2 | 1.473 | 0.0352 | 732.7 |
| 2 | 2.62 | 34.0 | 2.590 | 0.0296 | 1329.3 |
| 3 | 2.90 | 33.9 | 1.868 | 0.0344 | 472.2 |
| 4 | 3.22 | 34.0 | 1.334 | 0.0405 | 234.3 |
| 5 | 3.50 | 33.9 | 0.667 | 0.0491 | 23.6 |
| 6 | 3.70 | 33.8 | 0.682 | 0.0398 | 28.7 |
| 7 | 3.90 | 33.7 | 0.676 | 0.0462 | 34.2 |
| 8 | 4.12 | 33.5 | 0.697 | 0.0505 | 24.2 |
| 9 | 4.44 | 33.3 | 0.455 | 0.0708 | 6.5 |
| 10 | 4.60 | 33.2 | 0.420 | 0.0690 | 5.7 |
| 11 | 4.73 | 33.2 | 0.363 | 0.0652 | 4.5 |
| 12 | 4.90 | 33.0 | 0.480 | 0.0635 | 7.8 |
| 13 | 5.07 | 32.9 | 0.756 | 0.0735 | 17.6 |
| 14 | 5.28 | 32.8 | 0.783 | 0.0774 | 17.7 |
| 15 | 5.53 | 32.6 | 1.007 | 0.0764 | 28.8 |
| 16 | 5.78 | 32.4 | 0.927 | 0.0858 | 22.8 |
| 17 | 5.99 | 32.2 | 0.684 | 0.0922 | 11.1 |
| 18 | 6.16 | 32.1 | 0.837 | 0.0892 | 16.4 |
| 19 | 6.35 | 31.9 | 0.667 | 0.0847 | 10.4 |
| 20 | 6.49 | 31.8 | 0.704 | 0.0922 | 11.3 |
| 21 | 6.66 | 31.7 | 0.834 | 0.0942 | 14.6 |
| 22 | 6.85 | 31.5 | 0.806 | 0.0993 | 12.9 |
| 23 | 7.02 | 31.3 | 0.779 | 0.1036 | 11.4 |
| 24 | 7.27 | 31.1 | 0.838 | 0.1115 | 12.4 |
| 25 | 7.52 | 30.9 | 0.623 | 0.1365 | 5.8 |
| 26 | 7.69 | 30.7 | 0.672 | 0.1402 | 6.2 |
| 27 | 7.91 | 30.5 | 0.634 | 0.1441 | 5.2 |
| 28 | 8.09 | 30.3 | 0.655 | 0.1420 | 6.0 |
| 29 | 8.28 | 30.1 | 0.606 | 0.1528 | 4.4 |
| 30 | 8.44 | 29.9 | 0.561 | 0.1458 | 4.1 |
| 31 | 8.61 | 29.8 | 0.639 | 0.1546 | 5.1 |
| 32 | 8.76 | 29.6 | 0.583 | 0.1502 | 4.3 |
| 33 | 8.91 | 29.4 | 0.579 | 0.1476 | 4.3 |
| 34 | 9.04 | 29.3 | 0.587 | 0.1451 | 4.3 |
| 35 | 9.16 | 29.2 | 0.616 | 0.1511 | 4.9 |
| 36 | 9.28 | 29.0 | 0.574 | 0.1481 | 4.3 |
| 37 | 9.40 | 28.9 | 0.625 | 0.1489 | 5.0 |
| 38 | 9.53 | 28.7 | 0.621 | 0.1491 | 5.2 |
| 39 | 9.67 | 28.6 | 0.609 | 0.1482 | 4.6 |
| 40 | 9.79 | 28.5 | 0.667 | 0.1496 | 5.3 |
| 41 | 9.93 | 28.3 | 0.646 | 0.1508 | 5.2 |
| 42 | 10.06 | 28.2 | 0.616 | 0.1477 | 4.7 |
| 43 | 10.19 | 28.0 | 0.619 | 0.1482 | 4.6 |
| 44 | 10.31 | 27.9 | 0.626 | 0.1522 | 4.7 |
| 45 | 10.44 | 27.7 | 0.574 | 0.1563 | 3.7 |
| 46 | 10.56 | 27.6 | 0.654 | 0.1588 | 4.7 |
| 47 | 10.69 | 27.4 | 0.669 | 0.1574 | 5.0 |
| 48 | 10.82 | 27.2 | 0.737 | 0.1615 | 5.6 |
| 49 | 10.95 | 27.1 | 0.724 | 0.1614 | 5.6 |
| 50 | 11.09 | 26.9 | 0.657 | 0.1682 | 4.5 |
| 51 | 11.24 | 26.7 | 0.655 | 0.1675 | 4.3 |
| 52 | 11.38 | 26.6 | 0.597 | 0.1700 | 3.4 |
| 53 | 11.51 | 26.4 | 0.659 | 0.1720 | 4.3 |
| 54 | 11.64 | 26.3 | 0.602 | 0.1735 | 3.4 |
| 55 | 11.76 | 26.1 | 0.635 | 0.1682 | 3.9 |
| 56 | 11.89 | 25.9 | 0.626 | 0.1668 | 3.8 |
| 57 | 12.01 | 25.8 | 0.651 | 0.1697 | 4.1 |
| 58 | 12.13 | 25.6 | 0.649 | 0.1709 | 4.2 |
| 59 | 12.24 | 25.5 | 0.747 | 0.1730 | 5.0 |
| 60 | 12.36 | 25.4 | 0.624 | 0.1761 | 3.6 |
| 61 | 12.46 | 25.2 | 0.666 | 0.1751 | 4.0 |
| 62 | 12.57 | 25.1 | 0.622 | 0.1731 | 3.6 |
| 63 | 12.68 | 24.9 | 0.628 | 0.1725 | 3.5 |
| 64 | 12.78 | 24.8 | 0.626 | 0.1747 | 3.5 |
| 65 | 12.89 | 24.7 | 0.639 | 0.1795 | 3.6 |
| 66 | 13.01 | 24.5 | 0.671 | 0.1777 | 4.1 |
| 67 | 13.13 | 24.4 | 0.655 | 0.1767 | 3.9 |
| 68 | 13.23 | 24.3 | 0.599 | 0.1803 | 3.1 |
| 69 | 13.36 | 24.1 | 0.615 | 0.1825 | 3.2 |
| 70 | 13.49 | 23.9 | 0.651 | 0.1846 | 3.3 |
| 71 | 13.62 | 23.8 | 0.652 | 0.1869 | 3.5 |
| 72 | 13.75 | 23.6 | 0.765 | 0.1898 | 5.0 |
| 73 | 13.89 | 23.4 | 0.730 | 0.1893 | 4.5 |
| 74 | 14.01 | 23.2 | 0.757 | 0.1862 | 4.6 |
| 75 | 14.14 | 23.1 | 0.693 | 0.1933 | 3.7 |
| 76 | 14.27 | 22.9 | 0.756 | 0.1948 | 4.2 |
| 77 | 14.40 | 22.7 | 0.669 | 0.1958 | 3.4 |
| 78 | 14.55 | 22.6 | 0.669 | 0.1996 | 3.4 |
| 79 | 14.70 | 22.4 | 0.683 | 0.2036 | 3.2 |
| 80 | 14.86 | 22.2 | 0.589 | 0.2053 | 2.7 |
| 81 | 15.00 | 22.0 | 0.618 | 0.2153 | 2.5 |
| 82 | 15.12 | 21.8 | 0.618 | 0.2198 | 2.4 |
| 83 | 15.26 | 21.7 | 0.645 | 0.2158 | 3.0 |
| 84 | 15.39 | 21.5 | 0.663 | 0.2213 | 2.8 |
| 85 | 15.58 | 21.2 | 0.953 | 0.2184 | 10.0 |
| 86 | 15.73 | 21.0 | 0.825 | 0.2113 | 5.1 |
| 87 | 15.88 | 20.9 | 0.706 | 0.2098 | 3.3 |
| 88 | 16.05 | 20.6 | 0.696 | 0.2147 | 3.0 |
| 89 | 16.21 | 20.4 | 0.821 | 0.2219 | 4.4 |
| 90 | 16.41 | 20.2 | 0.829 | 0.2152 | 4.4 |
| 91 | 16.58 | 20.0 | 0.862 | 0.2215 | 4.2 |
| 92 | 16.75 | 19.7 | 0.851 | 0.2295 | 4.0 |
| 93 | 16.95 | 19.5 | 0.818 | 0.2518 | 3.3 |
| 94 | 17.15 | 19.2 | 0.746 | 0.2478 | 3.2 |
| 95 | 17.39 | 18.9 | 0.874 | 0.2979 | 4.9 |
| 96 | 17.64 | 18.6 | 0.677 | 0.3112 | 2.8 |
| 97 | 17.86 | 18.4 | 0.664 | 0.3179 | 1.8 |
| 98 | 18.03 | 18.1 | 0.662 | 0.3322 | 1.8 |
| 99 | 18.19 | 17.9 | 0.643 | 0.3331 | 1.6 |
| 100 | 18.36 | 17.7 | 0.700 | 0.3384 | 1.8 |
| 101 | 18.55 | 17.5 | 0.759 | 0.3311 | 2.1 |
| 102 | 18.76 | 17.3 | 0.889 | 0.3422 | 3.4 |
| 103 | 18.92 | 17.1 | 0.792 | 0.3350 | 2.1 |
| 104 | 19.18 | 16.7 | 0.887 | 0.3451 | 3.0 |
| 105 | 19.39 | 16.5 | 1.196 | 0.3684 | 4.2 |
| 106 | 19.60 | 16.2 | 0.870 | 0.3815 | 2.2 |
| 107 | 19.79 | 16.0 | 1.049 | 0.3926 | 3.0 |
| 108 | 19.97 | 15.8 | 0.961 | 0.4041 | 2.4 |
| 109 | 20.20 | 15.5 | 0.989 | 0.4311 | 2.4 |
| 110 | 20.49 | 15.2 | 0.947 | 0.4365 | 2.1 |
| 111 | 20.81 | 14.8 | 0.757 | 0.4583 | 1.2 |
| 112 | 21.07 | 14.6 | 0.695 | 0.4436 | 1.2 |
| 113 | 21.73 | 13.8 | 0.842 | 0.5310 | 1.2 |
| 114 | 22.30 | 13.2 | 1.049 | 0.4952 | 1.9 |
| 115 | 22.56 | 13.0 | 1.065 | 0.4850 | 2.2 |
| 116 | 22.86 | 12.6 | 0.796 | 0.4599 | 1.1 |
| 117 | 23.17 | 12.3 | 1.094 | 0.4957 | 1.8 |
| 118 | 23.50 | 12.0 | 1.018 | 0.4659 | 1.6 |
| 119 | 23.98 | 11.5 | 1.568 | 0.4280 | 4.2 |
| 120 | 24.38 | 11.1 | 1.903 | 0.4329 | 5.8 |

The heat capacity comes to 2.97 MJ/(m³ K), and the last column to 3.45 W/(m K). The mean mode moves at 0.76 km/s and has a width of 0.18 THz, against a mean spacing between branches of 25.15/120 = 0.21 THz. Weighted by the particle conductivity, the median speed is 4.39 km/s, the median lifetime 10 ps and the median mean free path 43 nm.

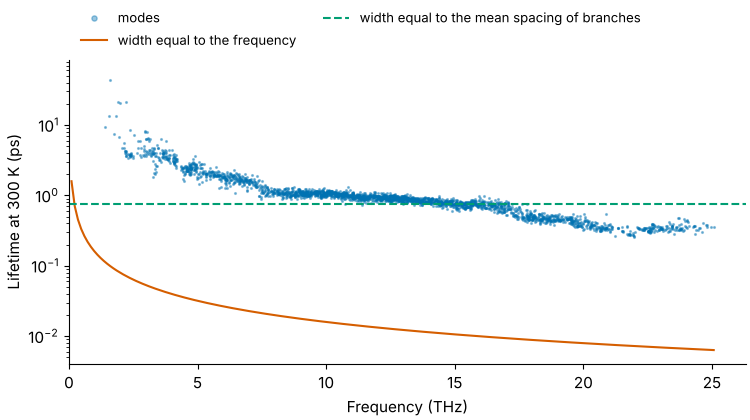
The lifetimes at 300 K of 2,500 modes of F3, picked at random from the mesh's distinct wave vectors. Modes below the dashed line overlap their neighbours, as do some above it where branches crowd. Below the solid line a mode would hardly oscillate, and none of those drawn lies there.

#### The conductivity

Conductivities are in W/(m K). x, y and z are the Cartesian axes in which the conventional cell's unit vectors are a = (−1.000, 0.000, 0.000), b = (0.000, 1.000, 0.000), c = (0.001, 0.001, −1.000).

| T (K) | xx | yy | zz | yz | xz | xy | Mean as particles | Mean between branches | Mean in total | Width ÷ frequency, capped at 100%, mean by heat capacity |
| --- | --- | --- | --- | --- | --- | --- | --- | --- | --- | --- |
| 50 | 123.384 | 96.815 | 96.968 | 5.728 | −10.874 | −12.078 | 105.720 | 0.003 | 105.723 | 0.1% |
| 100 | 24.155 | 19.190 | 18.922 | 0.971 | −1.891 | −2.176 | 20.663 | 0.092 | 20.755 | 0.3% |
| 150 | 11.245 | 9.086 | 8.927 | 0.418 | −0.808 | −0.932 | 9.432 | 0.321 | 9.753 | 0.6% |
| 200 | 7.455 | 6.108 | 5.997 | 0.260 | −0.481 | −0.556 | 5.941 | 0.579 | 6.520 | 0.9% |
| 300 | 5.010 | 4.169 | 4.099 | 0.158 | −0.254 | −0.298 | 3.452 | 0.974 | 4.426 | 1.5% |
| 400 | 4.138 | 3.471 | 3.423 | 0.120 | −0.168 | −0.201 | 2.470 | 1.207 | 3.677 | 2.1% |
| 500 | 3.676 | 3.102 | 3.068 | 0.100 | −0.124 | −0.151 | 1.937 | 1.346 | 3.282 | 2.6% |
| 600 | 3.379 | 2.866 | 2.843 | 0.086 | −0.097 | −0.121 | 1.597 | 1.433 | 3.030 | 3.2% |
| 750 | 3.082 | 2.632 | 2.620 | 0.072 | −0.073 | −0.093 | 1.267 | 1.511 | 2.778 | 4.0% |
| 900 | 2.877 | 2.473 | 2.469 | 0.062 | −0.058 | −0.075 | 1.052 | 1.555 | 2.606 | 4.8% |

At 300 K the principal values are 3.97, 4.12 and 5.18, and the terms between branches give 22% of the mean. From 300 to 600 K the mean goes as T to the power −0.55, where particles with a classical heat capacity would give −1. The value at 50 K hangs on few modes, and is the least sure.

With the heat capacity C, the mean conductivity gives the diffusivity κ/C, which sets how fast a change of temperature spreads, and the effusivity √(κC), which sets how much heat a surface takes up.

| T (K) | κ (W/(m K)) | C (MJ/(m³ K)) | Diffusivity (mm²/s) | Effusivity (W √s/(m² K)) |
| --- | --- | --- | --- | --- |
| 100 | 20.8 | 0.844 | 24.6 | 4190 |
| 300 | 4.43 | 2.97 | 1.49 | 3620 |
| 600 | 3.03 | 3.79 | 0.799 | 3390 |

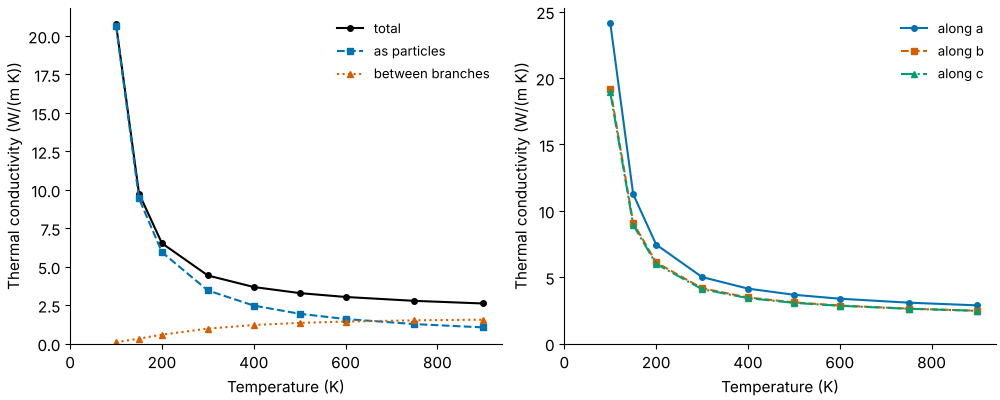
The lattice's thermal conductivity of F3, from the first run (on a mesh, with Lorentzian lines), as the mean over directions with its two parts (left), and in total along the conventional cell's axes (right).

#### Which phonons carry it

| Frequency (THz) | Particle conductivity at 300 K (mW/(m K)) |
| --- | --- |
| 0.00 to 1.25 | 253.0 |
| 1.25 to 2.51 | 1794.9 |
| 2.51 to 3.76 | 773.8 |
| 3.76 to 5.01 | 84.3 |
| 5.01 to 6.27 | 111.3 |
| 6.27 to 7.52 | 78.1 |
| 7.52 to 8.77 | 35.5 |
| 8.77 to 10.03 | 46.0 |
| 10.03 to 11.28 | 45.2 |
| 11.28 to 12.54 | 41.7 |
| 12.54 to 13.79 | 39.1 |
| 13.79 to 15.04 | 32.2 |
| 15.04 to 16.30 | 33.8 |
| 16.30 to 17.55 | 24.9 |
| 17.55 to 18.80 | 14.6 |
| 18.80 to 20.06 | 17.0 |
| 20.06 to 21.31 | 7.1 |
| 21.31 to 22.56 | 4.9 |
| 22.56 to 23.82 | 6.3 |
| 23.82 to 25.07 | 8.8 |

| Mean free path up to (nm) | Share of the particle conductivity |
| --- | --- |
| 0.48 | 1.5% |
| 0.96 | 7.4% |
| 1.9 | 13.5% |
| 3.9 | 18.3% |
| 7.7 | 22.3% |
| 15 | 26.9% |
| 31 | 39.2% |
| 62 | 56.6% |
| 124 | 72.1% |

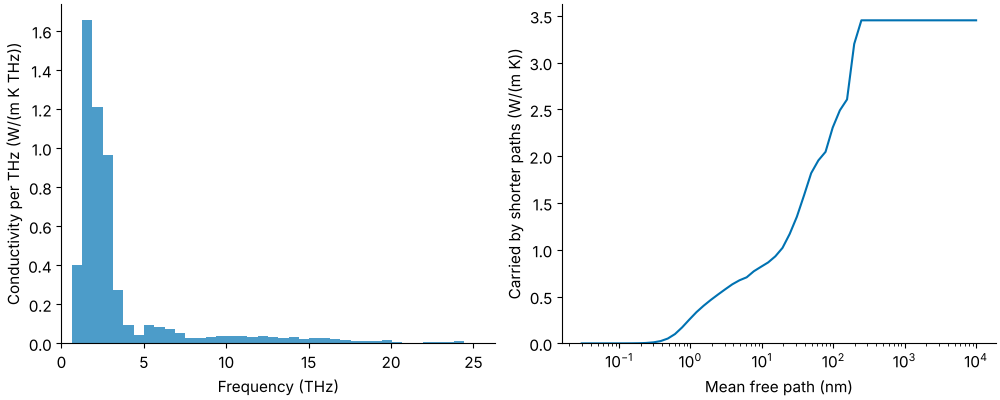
Which phonons of F3 carry the particle part of the conductivity at 300 K, by frequency (left) and accumulated over mean free path (right). Half of it comes from under 2.0 THz, and half from paths shorter than 43 nm.

Walls a distance L apart add a rate of about v/L to each mode. This is the mean conductivity with them, taking the terms between branches as unchanged, beside that of an isotopically pure crystal.

| T (K) | Large crystal | L = 10 nm | L = 30 nm | L = 100 nm | L = 1,000 nm | No isotopes |
| --- | --- | --- | --- | --- | --- | --- |
| 100 | 20.8 | 1.38 | 2.73 | 5.36 | 13.8 | 20.9 |
| 300 | 4.43 | 2.04 | 2.58 | 3.27 | 4.20 | 4.43 |
| 600 | 3.03 | 2.16 | 2.43 | 2.72 | 2.98 | 3.03 |

#### Convergence

At 300 K, as means over directions in W/(m K):

| Run | Wave vectors | Range of the constants (Å) | As particles | Between branches | Total |
| --- | --- | --- | --- | --- | --- |
| Main | 125 | 4.76 | 3.452 | 0.974 | 4.426 |
| Coarser mesh | 36 | 4.76 | 2.696 | 0.988 | 3.684 |
| Coarser mesh and shorter range | 36 | 3.90 | 2.552 | 0.992 | 3.543 |

The runs' differences give an error bar on the mean at 300 K. Where the finer mesh gives more, what a mesh misses is taken to go as its spacing.

| Source | Arithmetic | Change (W/(m K)) |
| --- | --- | --- |
| Mesh, carried on to an endless one | (4.426 − 3.684)/(∛(125/36) − 1) | 1.443 |
| Range of the constants | 3.543 − 3.684 | −0.141 |

The root of the sum of their squares is 1.450 W/(m K).

A finite mesh misses the longest sound waves, and relaxation times treat collisions that keep the crystal momentum as if they resisted the flow. Both tend to make the value too low, and leaving out four-phonon scattering and defects makes it too high.

### The polymorph's values

At 300 K the mean is 4.4 ± 1.4 W/(m K). That bar is the mean's alone, and covers the mesh and the range of the third-order constants, but those constants weren't tested against DFT for F3. It doesn't cover the harmonic supercell's size, four-phonon scattering, the shift of frequencies with temperature or defects, which may matter more.

At 300 K F3 conducts 5.01, 4.17 and 4.10 W/(m K) along its conventional axes a, b and c. Half of its particle part comes from mean free paths under 43 nm, and grains of 30 nm would bring the mean down to 2.58 W/(m K).

In F3 a coarser mesh changes the value at 300 K by −17%, so it isn't converged to better than that. The potential has no spins, so magnetic order, its heat capacity and its coupling to the lattice are left out. No separate long-range electric term is added to the phonons, so the splitting of longitudinal from transverse optical modes is missing at Γ and rough near it. The values are for a perfect crystal, and assume that the phase survives at each temperature.



## Inelastic neutron scattering of polymorph F3

The phonons here are calculated in the learned interatomic potential that was used for the structure search.

A neutron that creates a phonon loses that phonon's energy, so the scattering at each momentum transfer Q maps the spectrum. For one mode of angular frequency ω and eigenvector e, the strength is |Σ b·exp(−Q·U·Q/2)·(Q·e)/√m|²·(n + 1)·ħ/(2ω). Σ runs over the primitive cell's N atoms, b is the natural element's coherent scattering length in pymatgen's table, U the atom's mean square displacement, m its mass and n the mode's occupation. The dynamical matrix is taken at Q with the atoms' positions in its phases, so e already holds the phase factor through which the atoms interfere. S(Q, E) is the sum of the strengths in an energy bin, averaged over the directions of Q, and divided by N and by the bin's width. Modes under 0.1 THz are left out.

Polymorph F3's values are those of ordering F3-1 (P1, 40 atoms) alone. It stands for 100% of the weight at 300 K, which is its own and that of any other orderings that weren't calculated and are assigned to it. It is periodic, so disorder among the sites isn't included.

### Polymorph F3

The phonons are the learned potential's, from a supercell of 600 atoms. In each of 40 shells of Q, 0.25 1/Å thick, 100 vectors were drawn at random. The table gives S(Q, E) in thousandths of fm² per meV and atom, averaged over ranges of Q in 1/Å. Empty rows are skipped. Below the optical modes the scattering comes from few of the vectors, and is the least sure. Warming fills the low modes, but its thermal factor also weakens every one-phonon line, so the warm spectrum can lie under the cold one at high energies.

| Energy (meV) | 20 K, Q 0 to 2 | 20 K, Q 2 to 4 | 20 K, Q 4 to 6 | 20 K, Q 6 to 8 | 20 K, Q 8 to 10 | 300 K, Q 2 to 10 |
| --- | --- | --- | --- | --- | --- | --- |
| 0.0 to 2.6 | 0.0 | 0.0 | 7.6 | 1.3 | 0.3 | 20.9 |
| 2.6 to 5.3 | 0.1 | 0.6 | 3.0 | 3.5 | 8.4 | 22.1 |
| 5.3 to 7.9 | 0.1 | 2.6 | 3.6 | 11.3 | 18.7 | 34.0 |
| 7.9 to 10.6 | 0.3 | 6.1 | 10.8 | 22.9 | 37.1 | 54.3 |
| 10.6 to 13.2 | 0.4 | 6.8 | 15.7 | 27.6 | 45.4 | 56.6 |
| 13.2 to 15.8 | 0.6 | 10.5 | 23.0 | 44.0 | 76.5 | 77.9 |
| 15.8 to 18.5 | 0.8 | 9.1 | 20.8 | 43.3 | 64.5 | 61.1 |
| 18.5 to 21.1 | 1.7 | 22.5 | 50.0 | 101.5 | 161.1 | 136.5 |
| 21.1 to 23.7 | 1.5 | 18.5 | 40.8 | 84.2 | 135.4 | 105.4 |
| 23.7 to 26.4 | 2.0 | 20.6 | 50.5 | 98.5 | 155.0 | 114.2 |
| 26.4 to 29.0 | 2.2 | 21.1 | 46.5 | 96.9 | 145.2 | 103.5 |
| 29.0 to 31.7 | 1.4 | 13.6 | 33.1 | 63.9 | 92.2 | 64.7 |
| 31.7 to 34.3 | 1.1 | 12.3 | 30.4 | 59.4 | 82.8 | 56.9 |
| 34.3 to 36.9 | 1.2 | 13.7 | 36.1 | 67.4 | 96.1 | 63.4 |
| 36.9 to 39.6 | 1.3 | 15.0 | 41.9 | 75.3 | 108.7 | 69.5 |
| 39.6 to 42.2 | 1.3 | 13.6 | 38.2 | 65.8 | 97.3 | 60.4 |
| 42.2 to 44.8 | 1.4 | 12.8 | 35.7 | 63.6 | 91.2 | 55.8 |
| 44.8 to 47.5 | 1.3 | 11.2 | 30.9 | 53.1 | 77.6 | 46.6 |
| 47.5 to 50.1 | 1.4 | 10.4 | 29.9 | 52.0 | 79.4 | 45.4 |
| 50.1 to 52.8 | 1.5 | 10.9 | 30.3 | 53.6 | 81.2 | 45.8 |
| 52.8 to 55.4 | 1.4 | 9.8 | 27.7 | 48.5 | 72.1 | 40.6 |
| 55.4 to 58.0 | 1.2 | 8.0 | 23.1 | 42.1 | 61.6 | 34.2 |
| 58.0 to 60.7 | 1.1 | 7.4 | 20.1 | 38.1 | 56.9 | 30.7 |
| 60.7 to 63.3 | 1.2 | 7.3 | 19.7 | 36.3 | 56.1 | 29.6 |
| 63.3 to 66.0 | 1.1 | 5.8 | 16.1 | 28.3 | 45.4 | 23.5 |
| 66.0 to 68.6 | 1.1 | 5.6 | 14.6 | 25.7 | 41.5 | 21.3 |
| 68.6 to 71.2 | 0.8 | 4.6 | 12.0 | 23.0 | 37.2 | 18.6 |
| 71.2 to 73.9 | 0.7 | 4.2 | 10.9 | 20.5 | 31.5 | 16.2 |
| 73.9 to 76.5 | 1.2 | 5.8 | 14.4 | 27.0 | 41.3 | 21.3 |
| 76.5 to 79.1 | 1.0 | 4.8 | 12.0 | 23.1 | 34.9 | 17.8 |
| 79.1 to 81.8 | 0.9 | 4.0 | 10.0 | 18.5 | 30.0 | 14.8 |
| 81.8 to 84.4 | 0.8 | 3.7 | 10.2 | 17.4 | 28.0 | 14.0 |
| 84.4 to 87.1 | 0.6 | 2.9 | 7.6 | 13.9 | 23.0 | 11.2 |
| 87.1 to 89.7 | 0.3 | 1.3 | 3.6 | 5.7 | 9.3 | 4.7 |
| 89.7 to 92.3 | 0.4 | 1.4 | 3.7 | 6.3 | 11.0 | 5.3 |
| 92.3 to 95.0 | 0.8 | 2.6 | 7.3 | 13.3 | 22.6 | 10.8 |
| 95.0 to 97.6 | 0.7 | 2.0 | 5.9 | 10.6 | 17.5 | 8.4 |
| 97.6 to 100.2 | 0.4 | 1.4 | 4.1 | 6.6 | 11.3 | 5.5 |
| 100.2 to 102.9 | 0.2 | 0.9 | 2.3 | 3.8 | 6.0 | 3.0 |
| 102.9 to 105.5 | 0.0 | 0.1 | 0.4 | 0.8 | 1.0 | 0.6 |

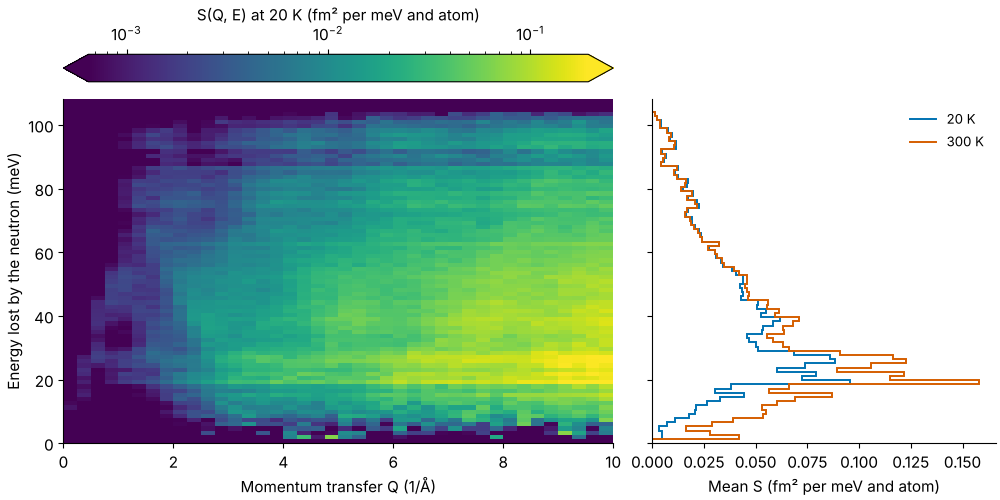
The coherent one-phonon scattering by a powder of F3 at 20 K (left, on a logarithmic scale), and its mean over Q from 2 to 10 1/Å at two temperatures (right). The speckle comes from sampling 100 vectors in each shell of Q.

These are the peaks of the mean spectrum at 20 K. A peak is a bin, 1.32 meV wide, that stands over three combined standard errors above the dip between it and any higher one. The search starts after the first bin that lies wholly above 0.1 THz, and at most the ten highest are listed.

| Energy (meV) | THz | S (fm² per meV and atom) | Standard error of S over ten batches of directions |
| --- | --- | --- | --- |
| 15.2 | 3.67 | 0.0443 | ±0.0007 |
| 19.1 | 4.62 | 0.0954 | ±0.0014 |
| 21.8 | 5.26 | 0.0793 | ±0.0016 |
| 25.7 | 6.22 | 0.0883 | ±0.0011 |
| 38.9 | 9.41 | 0.0620 | ±0.0009 |
| 62.7 | 15.15 | 0.0324 | ±0.0007 |
| 74.5 | 18.02 | 0.0226 | ±0.0003 |
| 78.5 | 18.98 | 0.0199 | ±0.0004 |
| 82.4 | 19.93 | 0.0171 | ±0.0004 |
| 86.4 | 20.89 | 0.0126 | ±0.0002 |

### Limits

The bars cover the sampling alone. Incoherent scattering, absorption, scattering by several phonons and the modes' widths are left out, as is which Q and E an instrument can reach. No separate long-range electric term is added to the phonons, so the splitting of longitudinal from transverse optical modes is missing at Γ and rough near it. The potential has no spins, and magnetic scattering is left out.

## Powder patterns and thermal motion of polymorph F3

DFT here is VASP in r²SCAN+rVV10.

The phonons here are calculated in the learned interatomic potential that was used for the structure search.

A powder pattern is how a laboratory would recognise the phase. The lines' places follow from the cell by Bragg's law, λ = 2d sin θ, and their strengths from the structure factor F = Σ f·exp(−2π² g·U·g)·exp(2πi g·r), summed over the atoms. Here g is the reciprocal vector of length 1/d, r an atom's place, U its tensor of mean square displacements, and f its scattering strength. For X-rays f starts at the atomic number and falls with sin θ/λ, and for neutrons it's a fixed length, which doesn't grow with the atomic number. Both come from standard tables for neutral, natural atoms. The wavelength is set to λ = 1.5406 Å (copper Kα₁) throughout.

Polymorph F3's values are those of ordering F3-1 (P1, 40 atoms) alone. It stands for 100% of the weight at 300 K, which is its own and that of any other orderings that weren't calculated and are assigned to it. It is periodic, so disorder among the sites isn't included.

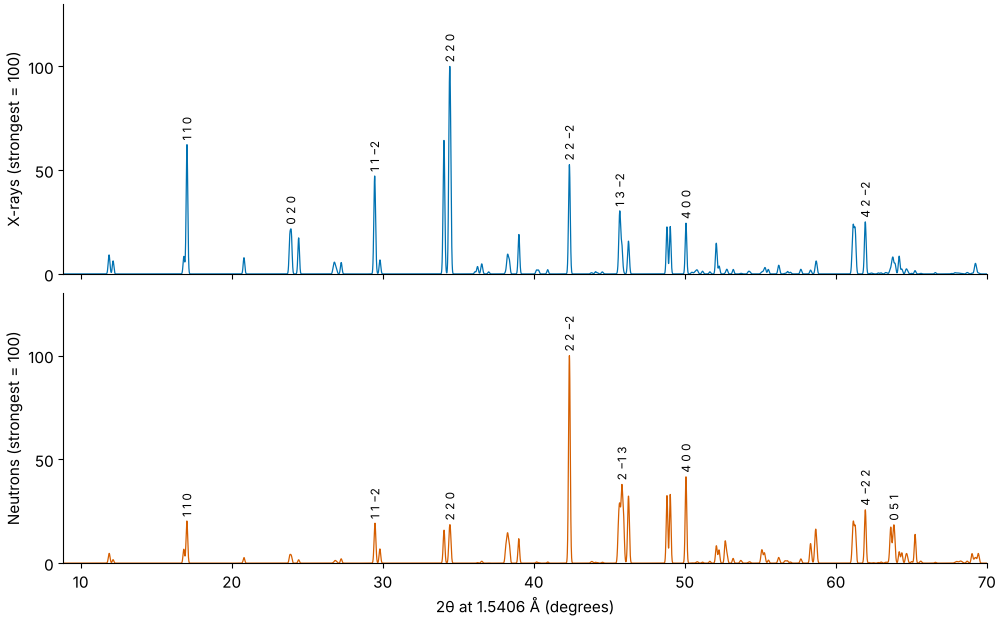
The calculated powder pattern of F3, for X-rays (top) and neutrons (bottom). Lines are given a full width of 0.12°, and some strong peaks are labelled, in the conventional cell of F3, by the reflection that adds the most at their top.

### Polymorph F3

DFT's static cell, in P1, has a = 7.256, b = 7.394 and c = 7.426 Å, with α = 90.0°, β = 90.0° and γ = 90.0°. The thermal strain comes from the learned potential's phonons in twelve strained cells. To first order it is the elastic compliance times Σ E·γ/V, where E is a mode's energy with its zero-point part, γ its Grüneisen tensor and V the volume. At 300 K that gives 0.32%, 0.42% and 0.39% along a, b and c. The cell then has a = 7.280, b = 7.425 and c = 7.455 Å, with α = 89.9°, β = 90.0° and γ = 90.0°, which is 1.1% larger in volume. The fractional coordinates are left as DFT's.

#### Thermal motion

An atom of mass m has U = Σ E·e·e*/(m·ω²), averaged over the mesh's wave vectors and summed over the branches, where E is a mode's energy with its zero-point part and e the atom's part of its eigenvector. These come from the learned potential's harmonic phonons, on a mesh of 8×8×8. A finite mesh misses a little of the longest waves' motion. At 300 K the distinct sites have the following, in Å², with B = 8π²U for the mean.

| Element and Wyckoff letter | x | y | z | Least U | Middle | Greatest | Mean U | B |
| --- | --- | --- | --- | --- | --- | --- | --- | --- |
| O a | 0.2133 | 0.0446 | 0.7650 | 0.0030 | 0.0053 | 0.0071 | 0.0052 | 0.41 |
| O a | 0.4179 | 0.9515 | 0.0344 | 0.0029 | 0.0040 | 0.0063 | 0.0044 | 0.35 |
| O a | 0.2256 | 0.4483 | 0.7624 | 0.0031 | 0.0042 | 0.0071 | 0.0048 | 0.38 |
| O a | 0.9171 | 0.0455 | 0.5679 | 0.0028 | 0.0041 | 0.0049 | 0.0039 | 0.31 |
| O a | 0.1151 | 0.7430 | 0.9676 | 0.0039 | 0.0044 | 0.0051 | 0.0045 | 0.35 |
| O a | 0.7059 | 0.7501 | 0.5815 | 0.0031 | 0.0046 | 0.0053 | 0.0043 | 0.34 |
| O a | 0.4183 | 0.5300 | 0.0545 | 0.0030 | 0.0039 | 0.0055 | 0.0041 | 0.33 |
| O a | 0.7174 | 0.5472 | 0.2668 | 0.0034 | 0.0047 | 0.0056 | 0.0046 | 0.36 |
| O a | 0.4204 | 0.5236 | 0.4821 | 0.0033 | 0.0044 | 0.0055 | 0.0044 | 0.35 |
| O a | 0.6219 | 0.2461 | 0.4649 | 0.0034 | 0.0045 | 0.0046 | 0.0042 | 0.33 |
| O a | 0.7208 | 0.7455 | 0.9667 | 0.0036 | 0.0045 | 0.0047 | 0.0043 | 0.34 |
| O a | 0.7186 | 0.9460 | 0.2648 | 0.0031 | 0.0041 | 0.0056 | 0.0043 | 0.34 |
| O a | 0.9166 | 0.4333 | 0.5580 | 0.0028 | 0.0040 | 0.0059 | 0.0042 | 0.34 |
| O a | 0.1184 | 0.5451 | 0.2689 | 0.0039 | 0.0048 | 0.0053 | 0.0047 | 0.37 |
| O a | 0.9184 | 0.0421 | 0.9671 | 0.0031 | 0.0048 | 0.0050 | 0.0043 | 0.34 |
| O a | 0.2088 | 0.2496 | 0.0835 | 0.0032 | 0.0040 | 0.0052 | 0.0041 | 0.32 |
| O a | 0.2181 | 0.2469 | 0.4632 | 0.0033 | 0.0042 | 0.0043 | 0.0039 | 0.31 |
| O a | 0.6321 | 0.2487 | 0.0837 | 0.0031 | 0.0044 | 0.0050 | 0.0042 | 0.33 |
| O a | 0.1291 | 0.7492 | 0.5767 | 0.0031 | 0.0048 | 0.0053 | 0.0044 | 0.35 |
| O a | 0.6329 | 0.0585 | 0.7683 | 0.0033 | 0.0049 | 0.0051 | 0.0044 | 0.35 |
| O a | 0.1169 | 0.9491 | 0.2652 | 0.0035 | 0.0043 | 0.0049 | 0.0042 | 0.33 |
| O a | 0.9175 | 0.4347 | 0.9775 | 0.0029 | 0.0047 | 0.0056 | 0.0044 | 0.35 |
| O a | 0.4194 | 0.9636 | 0.5025 | 0.0029 | 0.0045 | 0.0063 | 0.0046 | 0.36 |
| O a | 0.6254 | 0.4360 | 0.7657 | 0.0031 | 0.0043 | 0.0049 | 0.0041 | 0.32 |
| Al a | 0.6801 | 0.5078 | 0.5180 | 0.0027 | 0.0034 | 0.0036 | 0.0033 | 0.26 |
| Al a | 0.6693 | 0.4921 | 0.0103 | 0.0028 | 0.0033 | 0.0035 | 0.0032 | 0.25 |
| Al a | 0.1634 | 0.0004 | 0.5145 | 0.0027 | 0.0032 | 0.0036 | 0.0032 | 0.25 |
| Al a | 0.1543 | 0.5016 | 0.5247 | 0.0029 | 0.0033 | 0.0035 | 0.0032 | 0.26 |
| Al a | 0.6605 | 0.0101 | 0.0196 | 0.0028 | 0.0033 | 0.0036 | 0.0032 | 0.26 |
| Al a | 0.6717 | 0.9956 | 0.5082 | 0.0027 | 0.0032 | 0.0036 | 0.0032 | 0.25 |
| Al a | 0.1659 | 0.4838 | 0.9993 | 0.0029 | 0.0032 | 0.0039 | 0.0033 | 0.26 |
| Al a | 0.1752 | 0.0177 | 0.0105 | 0.0028 | 0.0034 | 0.0039 | 0.0034 | 0.27 |
| Sc a | 0.9210 | 0.7460 | 0.1952 | 0.0035 | 0.0037 | 0.0045 | 0.0039 | 0.31 |
| Sc a | 0.9199 | 0.8186 | 0.7632 | 0.0033 | 0.0039 | 0.0050 | 0.0041 | 0.32 |
| Sc a | 0.4129 | 0.2439 | 0.6866 | 0.0033 | 0.0041 | 0.0045 | 0.0040 | 0.31 |
| Sc a | 0.8601 | 0.2536 | 0.7660 | 0.0034 | 0.0035 | 0.0062 | 0.0043 | 0.34 |
| Sc a | 0.4191 | 0.3123 | 0.2614 | 0.0034 | 0.0037 | 0.0049 | 0.0040 | 0.32 |
| Ce a | 0.4151 | 0.7490 | 0.7689 | 0.0029 | 0.0036 | 0.0044 | 0.0037 | 0.29 |
| Ce a | 0.9202 | 0.2507 | 0.2673 | 0.0031 | 0.0032 | 0.0039 | 0.0034 | 0.27 |
| Ce a | 0.4075 | 0.7575 | 0.2702 | 0.0028 | 0.0032 | 0.0083 | 0.0048 | 0.38 |

| T (K) | Mean U of O | Mean U of Al | Mean U of Sc | Mean U of Ce |
| --- | --- | --- | --- | --- |
| 0 | 0.0026 | 0.0017 | 0.0016 | 0.0010 |
| 100 | 0.0028 | 0.0019 | 0.0020 | 0.0016 |
| 200 | 0.0035 | 0.0025 | 0.0029 | 0.0027 |
| 300 | 0.0044 | 0.0032 | 0.0041 | 0.0040 |
| 400 | 0.0054 | 0.0041 | 0.0053 | 0.0052 |
| 600 | 0.0076 | 0.0058 | 0.0077 | 0.0078 |
| 900 | 0.0110 | 0.0085 | 0.0114 | 0.0116 |

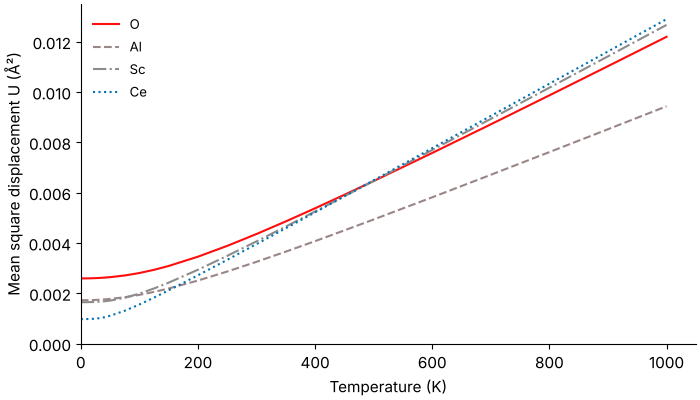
The harmonic mean square displacement along one direction in F3, averaged over directions and over each element's atoms. What remains at 0 K is zero-point motion.

#### The strongest X-ray line, worked through

For 0 2 −2, d = 2.6289 Å, so 2θ = 34.08° and sin θ/λ = 0.1902 per Å. Each element's sum is over its atoms in the calculated cell of 40, and holds their phases and thermal factors.

| Element | f (electrons) | Sum, real part | Imaginary part |
| --- | --- | --- | --- |
| O | 5.79 | −6.339 | 1.357 |
| Al | 9.32 | 7.790 | −1.185 |
| Sc | 15.42 | 4.068 | 2.311 |
| Ce | 46.89 | 2.907 | −0.607 |

Adding f times each sum gives |F| = 234.9 electrons. The line's strength is |F|² times the number of equivalent reflections, 2, times the Lorentz and polarisation factor (1 + cos²2θ)/(sin²θ·cos θ) = 20.5. Neutrons have the same form without the factor 1 + cos²2θ.

#### Lines

From 2θ = 3.1° to 70°, 227 distinct reflections reach 1% of the strongest for X-rays or for neutrons. These are the 150 strongest. Reflections that overlap are listed apart.

| h k l | d (Å) | 2θ (°) | Equivalents | X-ray F (electrons) | X-ray strength (strongest = 100) | Neutron F (fm) | Neutron strength (strongest = 100) |
| --- | --- | --- | --- | --- | --- | --- | --- |
| 0 0 1 | 7.4554 | 11.86 | 2 | 31.4 | 16.0 | 10.0 | 5.2 |
| 0 1 0 | 7.4249 | 11.91 | 2 | 27.9 | 12.6 | 12.0 | 7.5 |
| 1 0 0 | 7.2798 | 12.15 | 2 | 33.7 | 17.6 | 9.0 | 4.0 |
| 0 1 1 | 5.2641 | 16.83 | 2 | 43.8 | 15.3 | 23.3 | 14.2 |
| 0 1 −1 | 5.2578 | 16.85 | 2 | 32.8 | 8.6 | 8.9 | 2.1 |
| 1 0 1 | 5.2091 | 17.01 | 2 | 31.2 | 7.6 | 13.0 | 4.3 |
| 1 0 −1 | 5.2081 | 17.01 | 2 | 38.4 | 11.5 | 18.5 | 8.8 |
| 1 1 0 | 5.2003 | 17.04 | 2 | 102.6 | 81.9 | 28.8 | 21.1 |
| 1 −1 0 | 5.1960 | 17.05 | 2 | 99.8 | 77.4 | 25.9 | 17.0 |
| 1 1 1 | 4.2672 | 20.80 | 2 | 33.1 | 5.7 | 10.0 | 1.7 |
| −1 1 1 | 4.2643 | 20.81 | 2 | 32.2 | 5.3 | 9.8 | 1.7 |
| 1 1 −1 | 4.2632 | 20.82 | 2 | 33.6 | 5.8 | 10.0 | 1.7 |
| 1 −1 1 | 4.2614 | 20.83 | 2 | 32.7 | 5.5 | 9.3 | 1.5 |
| 0 0 2 | 3.7277 | 23.85 | 2 | 109.3 | 46.3 | 25.3 | 8.5 |
| 0 2 0 | 3.7124 | 23.95 | 2 | 114.4 | 50.3 | 24.4 | 7.8 |
| 2 0 0 | 3.6399 | 24.44 | 2 | 114.6 | 48.4 | 17.6 | 3.9 |
| 0 1 2 | 3.3330 | 26.72 | 2 | 37.4 | 4.3 | 5.3 | 0.3 |
| 0 1 −2 | 3.3298 | 26.75 | 2 | 36.6 | 4.1 | 5.6 | 0.3 |
| 0 2 1 | 3.3248 | 26.79 | 2 | 37.5 | 4.3 | 4.5 | 0.2 |
| 0 2 −1 | 3.3216 | 26.82 | 2 | 36.4 | 4.0 | 5.2 | 0.3 |
| 2 0 1 | 3.2711 | 27.24 | 2 | 37.5 | 4.1 | 11.7 | 1.4 |
| 2 0 −1 | 3.2706 | 27.24 | 2 | 36.1 | 3.8 | 12.0 | 1.5 |
| 2 1 0 | 3.2694 | 27.26 | 2 | 36.8 | 4.0 | 10.9 | 1.2 |
| 2 −1 0 | 3.2672 | 27.27 | 2 | 36.5 | 3.9 | 10.2 | 1.1 |
| 1 1 2 | 3.0311 | 29.44 | 2 | 105.5 | 27.6 | 16.6 | 2.4 |
| −1 1 2 | 3.0299 | 29.46 | 2 | 108.2 | 29.0 | 23.0 | 4.7 |
| 1 1 −2 | 3.0283 | 29.47 | 2 | 119.0 | 35.1 | 41.0 | 14.8 |
| 1 −1 2 | 3.0278 | 29.48 | 2 | 110.3 | 30.2 | 31.1 | 8.5 |
| 1 2 1 | 3.0253 | 29.50 | 2 | 47.8 | 5.6 | 27.4 | 6.6 |
| −1 2 1 | 3.0234 | 29.52 | 2 | 66.1 | 10.8 | 38.7 | 13.2 |
| 1 −2 1 | 3.0212 | 29.54 | 2 | 42.0 | 4.4 | 14.3 | 1.8 |
| 2 1 1 | 2.9949 | 29.81 | 2 | 61.3 | 9.1 | 36.0 | 11.2 |
| −2 1 1 | 2.9929 | 29.83 | 2 | 38.5 | 3.6 | 18.5 | 2.9 |
| 2 −1 1 | 2.9921 | 29.84 | 2 | 40.2 | 3.9 | 13.2 | 1.5 |
| 0 2 2 | 2.6321 | 34.03 | 2 | 229.2 | 95.4 | 48.8 | 16.0 |
| 0 2 −2 | 2.6289 | 34.08 | 2 | 234.9 | 100.0 | 61.5 | 25.4 |
| 2 0 2 | 2.6045 | 34.41 | 2 | 224.0 | 89.0 | 47.6 | 14.9 |
| 2 0 −2 | 2.6040 | 34.41 | 2 | 221.3 | 86.9 | 40.7 | 10.9 |
| 2 2 0 | 2.6001 | 34.47 | 2 | 227.1 | 91.2 | 46.6 | 14.3 |
| 2 −2 0 | 2.5980 | 34.49 | 2 | 229.9 | 93.2 | 52.9 | 18.4 |
| 0 1 3 | 2.3575 | 38.14 | 2 | 37.7 | 2.0 | 43.3 | 10.2 |
| 0 1 −3 | 2.3558 | 38.17 | 2 | 15.5 | 0.3 | 37.4 | 7.6 |
| 1 0 3 | 2.3520 | 38.24 | 2 | 56.4 | 4.5 | 27.7 | 4.2 |
| 1 0 −3 | 2.3517 | 38.24 | 2 | 68.7 | 6.6 | 37.0 | 7.5 |
| 0 3 1 | 2.3498 | 38.27 | 2 | 85.7 | 10.3 | 54.0 | 15.9 |
| 0 3 −1 | 2.3481 | 38.30 | 2 | 68.6 | 6.6 | 37.9 | 7.8 |
| 1 3 0 | 2.3438 | 38.37 | 2 | 81.3 | 9.2 | 44.8 | 10.9 |
| 1 −3 0 | 2.3427 | 38.39 | 2 | 76.8 | 8.2 | 41.4 | 9.3 |
| 3 0 1 | 2.3076 | 39.00 | 2 | 6.2 | 0.1 | 36.6 | 7.0 |
| 3 0 −1 | 2.3073 | 39.01 | 2 | 36.2 | 1.8 | 42.0 | 9.2 |
| 3 1 0 | 2.3071 | 39.01 | 2 | 142.3 | 27.3 | 38.2 | 7.7 |
| 3 −1 0 | 2.3060 | 39.03 | 2 | 136.0 | 24.9 | 30.6 | 4.9 |
| 2 2 2 | 2.1336 | 42.33 | 2 | 187.3 | 39.4 | 118.2 | 63.3 |
| −2 2 2 | 2.1321 | 42.36 | 2 | 186.4 | 38.9 | 117.5 | 62.6 |
| 2 2 −2 | 2.1316 | 42.37 | 2 | 189.6 | 40.3 | 121.4 | 66.8 |
| 2 −2 2 | 2.1307 | 42.39 | 2 | 192.7 | 41.5 | 124.1 | 69.7 |
| 1 2 3 | 1.9881 | 45.59 | 2 | 43.4 | 1.8 | 55.7 | 12.4 |
| −1 2 3 | 1.9875 | 45.61 | 2 | 48.8 | 2.3 | 61.2 | 14.9 |
| 1 2 −3 | 1.9859 | 45.65 | 2 | 0.5 | 0.0 | 40.4 | 6.5 |
| 1 −2 3 | 1.9856 | 45.65 | 2 | 4.2 | 0.0 | 39.4 | 6.2 |
| 1 3 2 | 1.9853 | 45.66 | 2 | 156.7 | 23.2 | 54.3 | 11.7 |
| −1 3 2 | 1.9845 | 45.68 | 2 | 152.8 | 22.1 | 52.3 | 10.8 |
| 1 3 −2 | 1.9831 | 45.71 | 2 | 161.9 | 24.7 | 70.6 | 19.8 |
| 1 −3 2 | 1.9825 | 45.73 | 2 | 159.5 | 24.0 | 67.7 | 18.2 |
| 2 1 3 | 1.9791 | 45.81 | 2 | 104.8 | 10.3 | 77.6 | 23.8 |
| −2 1 3 | 1.9783 | 45.83 | 2 | 100.8 | 9.5 | 72.0 | 20.5 |
| 2 1 −3 | 1.9778 | 45.84 | 2 | 94.0 | 8.3 | 65.8 | 17.1 |
| 2 −1 3 | 1.9776 | 45.85 | 2 | 104.6 | 10.3 | 74.4 | 21.8 |
| 2 3 1 | 1.9749 | 45.91 | 2 | 36.5 | 1.2 | 67.0 | 17.7 |
| 2 3 −1 | 1.9738 | 45.94 | 2 | 34.1 | 1.1 | 60.6 | 14.4 |
| −2 3 1 | 1.9734 | 45.95 | 2 | 12.0 | 0.1 | 57.8 | 13.1 |
| 2 −3 1 | 1.9725 | 45.97 | 2 | 12.4 | 0.1 | 54.8 | 11.8 |
| 3 1 2 | 1.9623 | 46.23 | 2 | 72.0 | 4.8 | 40.8 | 6.5 |
| 3 1 −2 | 1.9613 | 46.25 | 2 | 83.8 | 6.5 | 57.2 | 12.7 |
| −3 1 2 | 1.9613 | 46.25 | 2 | 81.3 | 6.1 | 48.0 | 9.0 |
| 3 −1 2 | 1.9609 | 46.26 | 2 | 70.1 | 4.5 | 44.8 | 7.8 |
| 3 2 1 | 1.9608 | 46.26 | 2 | 79.2 | 5.8 | 52.5 | 10.7 |
| 3 2 −1 | 1.9600 | 46.28 | 2 | 84.3 | 6.5 | 54.9 | 11.7 |
| −3 2 1 | 1.9593 | 46.30 | 2 | 94.3 | 8.2 | 63.8 | 15.8 |
| 3 −2 1 | 1.9588 | 46.31 | 2 | 93.5 | 8.0 | 60.0 | 14.0 |
| 0 0 4 | 1.8639 | 48.82 | 2 | 278.7 | 63.1 | 148.6 | 78.3 |
| 0 4 0 | 1.8562 | 49.04 | 2 | 281.2 | 63.6 | 150.4 | 79.6 |
| 4 0 0 | 1.8200 | 50.08 | 2 | 298.0 | 68.1 | 171.6 | 100.0 |
| 1 1 4 | 1.7551 | 52.07 | 2 | 121.5 | 10.4 | 21.9 | 1.5 |
| −1 1 4 | 1.7548 | 52.08 | 2 | 120.6 | 10.2 | 31.7 | 3.2 |
| 0 3 3 | 1.7547 | 52.08 | 2 | 33.4 | 0.8 | 45.7 | 6.7 |
| 1 1 −4 | 1.7540 | 52.10 | 2 | 126.8 | 11.3 | 39.6 | 5.0 |
| 1 −1 4 | 1.7540 | 52.10 | 2 | 122.1 | 10.5 | 28.8 | 2.6 |
| 1 4 1 | 1.7493 | 52.25 | 2 | 63.7 | 2.8 | 43.7 | 6.0 |
| −1 4 1 | 1.7486 | 52.27 | 2 | 72.0 | 3.6 | 46.4 | 6.8 |
| 3 0 3 | 1.7364 | 52.67 | 2 | 16.1 | 0.2 | 60.7 | 11.5 |
| 3 0 −3 | 1.7360 | 52.68 | 2 | 32.1 | 0.7 | 64.2 | 12.9 |
| 3 3 0 | 1.7334 | 52.77 | 2 | 75.5 | 3.9 | 44.9 | 6.3 |
| 3 −3 0 | 1.7320 | 52.81 | 2 | 67.0 | 3.0 | 42.7 | 5.7 |
| 4 1 1 | 1.7204 | 53.20 | 2 | 55.7 | 2.1 | 33.3 | 3.4 |
| 0 2 4 | 1.6665 | 55.06 | 2 | 43.9 | 1.2 | 44.0 | 5.6 |
| 0 2 −4 | 1.6649 | 55.12 | 2 | 55.4 | 1.9 | 63.8 | 11.8 |
| 0 4 −2 | 1.6608 | 55.27 | 2 | 73.2 | 3.3 | 56.1 | 9.1 |
| 2 0 4 | 1.6591 | 55.33 | 2 | 76.1 | 3.5 | 31.6 | 2.9 |
| 2 −4 0 | 1.6531 | 55.55 | 2 | 77.3 | 3.6 | 32.7 | 3.1 |
| 4 0 2 | 1.6356 | 56.19 | 2 | 77.3 | 3.5 | 38.2 | 4.1 |
| 4 −2 0 | 1.6336 | 56.27 | 2 | 85.1 | 4.3 | 33.1 | 3.1 |
| 2 3 3 | 1.5811 | 58.31 | 2 | 78.5 | 3.3 | 73.3 | 14.3 |
| −2 3 3 | 1.5802 | 58.35 | 2 | 58.1 | 1.8 | 56.3 | 8.4 |
| 3 2 3 | 1.5737 | 58.61 | 2 | 33.0 | 0.6 | 55.2 | 8.0 |
| −3 2 3 | 1.5727 | 58.65 | 2 | 75.5 | 3.1 | 75.7 | 15.1 |
| 3 2 −3 | 1.5724 | 58.67 | 2 | 33.9 | 0.6 | 42.3 | 4.7 |
| 3 3 2 | 1.5724 | 58.67 | 2 | 87.3 | 4.1 | 30.0 | 2.4 |
| 3 3 −2 | 1.5712 | 58.72 | 2 | 106.5 | 6.1 | 66.9 | 11.8 |
| −3 3 2 | 1.5712 | 58.72 | 2 | 83.6 | 3.7 | 30.7 | 2.5 |
| 3 −3 2 | 1.5703 | 58.75 | 2 | 80.8 | 3.5 | 41.5 | 4.5 |
| 2 2 4 | 1.5156 | 61.10 | 2 | 187.2 | 17.1 | 61.9 | 9.5 |
| −2 2 4 | 1.5149 | 61.12 | 2 | 184.8 | 16.7 | 59.9 | 8.9 |
| 2 2 −4 | 1.5141 | 61.16 | 2 | 190.2 | 17.7 | 76.4 | 14.5 |
| 2 −2 4 | 1.5139 | 61.17 | 2 | 196.6 | 18.8 | 84.6 | 17.7 |
| 2 4 2 | 1.5126 | 61.23 | 2 | 185.9 | 16.8 | 60.3 | 9.0 |
| −2 4 2 | 1.5117 | 61.27 | 2 | 187.8 | 17.1 | 65.8 | 10.7 |
| 2 4 −2 | 1.5113 | 61.29 | 2 | 193.3 | 18.1 | 72.3 | 12.9 |
| 2 −4 2 | 1.5106 | 61.32 | 2 | 199.3 | 19.3 | 83.9 | 17.3 |
| 4 2 2 | 1.4975 | 61.92 | 2 | 200.8 | 19.1 | 82.0 | 16.3 |
| 4 2 −2 | 1.4967 | 61.95 | 2 | 200.2 | 19.0 | 81.5 | 16.1 |
| −4 2 2 | 1.4964 | 61.96 | 2 | 198.4 | 18.7 | 78.2 | 14.8 |
| 4 −2 2 | 1.4960 | 61.98 | 2 | 208.3 | 20.6 | 93.6 | 21.3 |
| 0 1 5 | 1.4622 | 63.58 | 2 | 73.1 | 2.4 | 57.0 | 7.6 |
| 0 1 −5 | 1.4616 | 63.61 | 2 | 73.6 | 2.4 | 50.4 | 5.9 |
| 1 0 5 | 1.4608 | 63.65 | 2 | 37.9 | 0.6 | 86.0 | 17.2 |
| 1 0 −5 | 1.4607 | 63.65 | 2 | 32.7 | 0.5 | 82.0 | 15.7 |
| 1 3 4 | 1.4597 | 63.70 | 2 | 112.0 | 5.6 | 15.6 | 0.6 |
| −1 3 4 | 1.4593 | 63.72 | 2 | 117.2 | 6.1 | 18.7 | 0.8 |
| 1 4 3 | 1.4581 | 63.78 | 2 | 61.5 | 1.7 | 45.9 | 4.9 |
| 1 3 −4 | 1.4580 | 63.79 | 2 | 127.4 | 7.2 | 54.6 | 6.9 |
| 1 −3 4 | 1.4578 | 63.80 | 2 | 117.6 | 6.2 | 42.1 | 4.1 |
| −1 4 3 | 1.4577 | 63.80 | 2 | 72.5 | 2.3 | 51.7 | 6.2 |
| 0 5 1 | 1.4567 | 63.85 | 2 | 24.1 | 0.3 | 76.8 | 13.7 |
| 0 5 −1 | 1.4560 | 63.88 | 2 | 35.7 | 0.6 | 84.1 | 16.4 |
| 1 5 0 | 1.4552 | 63.92 | 2 | 116.6 | 6.0 | 36.7 | 3.1 |
| 1 −5 0 | 1.4548 | 63.94 | 2 | 115.0 | 5.9 | 34.5 | 2.8 |
| 3 1 4 | 1.4502 | 64.17 | 2 | 114.5 | 5.8 | 28.9 | 1.9 |
| −3 1 4 | 1.4497 | 64.19 | 2 | 120.5 | 6.4 | 40.8 | 3.8 |
| 3 1 −4 | 1.4494 | 64.21 | 2 | 125.2 | 6.9 | 47.8 | 5.3 |
| 3 −1 4 | 1.4494 | 64.21 | 2 | 116.0 | 5.9 | 32.7 | 2.5 |
| −3 4 1 | 1.4460 | 64.38 | 2 | 84.2 | 3.1 | 56.7 | 7.4 |
| 4 1 3 | 1.4409 | 64.63 | 2 | 70.0 | 2.1 | 45.9 | 4.8 |
| 4 3 1 | 1.4394 | 64.71 | 2 | 63.6 | 1.7 | 43.8 | 4.4 |
| 5 1 0 | 1.4290 | 65.24 | 2 | 42.2 | 0.8 | 79.5 | 14.2 |
| 5 −1 0 | 1.4285 | 65.26 | 2 | 40.1 | 0.7 | 81.7 | 15.0 |
| 1 2 5 | 1.3600 | 69.00 | 2 | 19.9 | 0.1 | 40.0 | 3.3 |
| −1 2 5 | 1.3597 | 69.01 | 2 | 45.4 | 0.8 | 53.1 | 5.9 |
| 1 5 −2 | 1.3550 | 69.29 | 2 | 96.8 | 3.5 | 33.6 | 2.3 |
| 2 5 1 | 1.3528 | 69.42 | 2 | 50.5 | 0.9 | 57.1 | 6.8 |

### Limits

Texture, absorption, anomalous scattering and diffuse scattering are left out. Each ordering is periodic, so lines that come only from its order would be weaker, broader or absent in a disordered sample. The neutron pattern is the nuclei's alone, with no magnetic lines. No separate long-range electric term is added to the phonons, so the splitting of longitudinal from transverse optical modes is missing at Γ and rough near it.

## Local structure and the atoms' vibrations of polymorph F3

The phonons here are calculated in the learned interatomic potential that was used for the structure search.

Total scattering and X-ray absorption fine structure see distances between atoms, blurred by vibration. Neighbours tend to move together, so the blur is less than their separate motions would give. For two atoms joined by the unit vector d, the mean square relative displacement is σ² = d·U₁·d + d·U₂·d − 2⟨(d·u₁)(d·u₂)⟩, where U is an atom's own mean square displacement and the last term is summed over all the phonons with their phases.

Polymorph F3's values are those of ordering F3-1 (P1, 40 atoms) alone. It stands for 100% of the weight at 300 K, which is its own and that of any other orderings that weren't calculated and are assigned to it. It is periodic, so disorder among the sites isn't included.

### Polymorph F3

The phonons are the learned potential's, from a supercell of 600 atoms and a mesh of 8×8×8 wave vectors. Distances are those of its static structure, with no thermal expansion.

#### Near contacts

Each row is a set of contacts that symmetry makes equal, in the first shell of its two elements. Two elements are listed if their shortest distance is within 1.25 times the larger of their nearest-neighbour distances. A shell ends at the widest gap in their distances that begins within 1.35 times the shortest. σ² is in Å². The last column is the share of the two atoms' separate motion at 300 K that their moving together removes.

| Pair | Length (Å) | In the primitive cell | σ² at 20 K | σ² at 100 K | σ² at 200 K | σ² at 300 K | σ² at 450 K | σ² at 600 K | Correlation |
| --- | --- | --- | --- | --- | --- | --- | --- | --- | --- |
| Al–O | 1.809 | 1 | 0.0025 | 0.0025 | 0.0026 | 0.0029 | 0.0034 | 0.0041 | 51% |
| Al–O | 1.810 | 1 | 0.0025 | 0.0025 | 0.0026 | 0.0028 | 0.0034 | 0.0041 | 51% |
| Al–O | 1.810 | 1 | 0.0026 | 0.0026 | 0.0028 | 0.0031 | 0.0037 | 0.0045 | 56% |
| Al–O | 1.822 | 1 | 0.0026 | 0.0026 | 0.0027 | 0.0030 | 0.0035 | 0.0043 | 49% |
| Al–O | 1.825 | 1 | 0.0027 | 0.0028 | 0.0029 | 0.0033 | 0.0040 | 0.0049 | 52% |
| Al–O | 1.829 | 1 | 0.0026 | 0.0027 | 0.0028 | 0.0031 | 0.0037 | 0.0045 | 47% |
| Al–O | 1.834 | 1 | 0.0028 | 0.0028 | 0.0030 | 0.0033 | 0.0040 | 0.0049 | 51% |
| Al–O | 1.842 | 1 | 0.0027 | 0.0027 | 0.0028 | 0.0031 | 0.0038 | 0.0046 | 46% |
| Al–O | 1.842 | 1 | 0.0027 | 0.0027 | 0.0028 | 0.0031 | 0.0038 | 0.0046 | 45% |
| Al–O | 1.850 | 1 | 0.0029 | 0.0029 | 0.0031 | 0.0035 | 0.0044 | 0.0054 | 46% |
| Al–O | 1.856 | 1 | 0.0027 | 0.0028 | 0.0029 | 0.0032 | 0.0040 | 0.0048 | 42% |
| Al–O | 1.856 | 1 | 0.0029 | 0.0030 | 0.0032 | 0.0036 | 0.0044 | 0.0054 | 46% |
| Al–O | 1.862 | 1 | 0.0028 | 0.0028 | 0.0030 | 0.0034 | 0.0041 | 0.0050 | 43% |
| Al–O | 1.865 | 1 | 0.0029 | 0.0029 | 0.0031 | 0.0034 | 0.0042 | 0.0052 | 41% |
| Al–O | 1.865 | 1 | 0.0029 | 0.0030 | 0.0032 | 0.0036 | 0.0045 | 0.0055 | 46% |
| Al–O | 1.869 | 1 | 0.0028 | 0.0028 | 0.0030 | 0.0034 | 0.0042 | 0.0051 | 42% |
| Al–O | 1.873 | 1 | 0.0028 | 0.0029 | 0.0031 | 0.0035 | 0.0043 | 0.0053 | 39% |
| Al–O | 1.874 | 1 | 0.0031 | 0.0031 | 0.0034 | 0.0039 | 0.0049 | 0.0060 | 42% |
| Al–O | 1.875 | 1 | 0.0031 | 0.0031 | 0.0033 | 0.0038 | 0.0048 | 0.0059 | 43% |
| Al–O | 1.878 | 1 | 0.0030 | 0.0031 | 0.0033 | 0.0038 | 0.0047 | 0.0058 | 43% |
| Al–O | 1.889 | 1 | 0.0032 | 0.0032 | 0.0035 | 0.0040 | 0.0051 | 0.0063 | 40% |
| Al–O | 1.898 | 1 | 0.0030 | 0.0031 | 0.0033 | 0.0038 | 0.0047 | 0.0058 | 37% |
| Al–O | 1.899 | 1 | 0.0032 | 0.0032 | 0.0035 | 0.0040 | 0.0051 | 0.0063 | 40% |
| Al–O | 1.901 | 1 | 0.0031 | 0.0032 | 0.0034 | 0.0039 | 0.0049 | 0.0061 | 37% |
| Al–O | 1.903 | 1 | 0.0032 | 0.0033 | 0.0036 | 0.0041 | 0.0052 | 0.0065 | 38% |
| Al–O | 1.904 | 1 | 0.0031 | 0.0031 | 0.0034 | 0.0039 | 0.0049 | 0.0061 | 35% |
| Al–O | 1.907 | 1 | 0.0032 | 0.0033 | 0.0036 | 0.0041 | 0.0052 | 0.0065 | 37% |
| Al–O | 1.907 | 1 | 0.0034 | 0.0034 | 0.0037 | 0.0043 | 0.0056 | 0.0069 | 36% |
| Al–O | 1.911 | 1 | 0.0033 | 0.0034 | 0.0037 | 0.0043 | 0.0055 | 0.0068 | 35% |
| Al–O | 1.913 | 1 | 0.0034 | 0.0034 | 0.0037 | 0.0043 | 0.0055 | 0.0069 | 36% |
| Al–O | 1.923 | 1 | 0.0035 | 0.0036 | 0.0040 | 0.0047 | 0.0061 | 0.0076 | 33% |
| Al–O | 1.924 | 1 | 0.0033 | 0.0034 | 0.0038 | 0.0045 | 0.0057 | 0.0072 | 34% |
| Al–O | 1.926 | 1 | 0.0032 | 0.0033 | 0.0036 | 0.0041 | 0.0053 | 0.0065 | 33% |
| Al–O | 1.928 | 1 | 0.0034 | 0.0034 | 0.0038 | 0.0044 | 0.0057 | 0.0071 | 33% |
| Al–O | 1.929 | 1 | 0.0034 | 0.0035 | 0.0039 | 0.0046 | 0.0059 | 0.0074 | 31% |
| Al–O | 1.939 | 1 | 0.0036 | 0.0037 | 0.0041 | 0.0049 | 0.0064 | 0.0080 | 31% |
| Al–O | 1.945 | 1 | 0.0038 | 0.0039 | 0.0044 | 0.0052 | 0.0069 | 0.0086 | 29% |
| Al–O | 1.955 | 1 | 0.0036 | 0.0037 | 0.0042 | 0.0050 | 0.0065 | 0.0082 | 28% |
| Al–O | 1.961 | 1 | 0.0035 | 0.0035 | 0.0039 | 0.0047 | 0.0060 | 0.0076 | 26% |
| Al–O | 1.967 | 1 | 0.0040 | 0.0041 | 0.0046 | 0.0056 | 0.0075 | 0.0094 | 26% |
| Al–O | 1.989 | 1 | 0.0039 | 0.0040 | 0.0047 | 0.0057 | 0.0075 | 0.0095 | 20% |
| Al–O | 2.000 | 1 | 0.0040 | 0.0041 | 0.0048 | 0.0058 | 0.0077 | 0.0098 | 19% |
| Al–O | 2.014 | 1 | 0.0042 | 0.0044 | 0.0052 | 0.0064 | 0.0086 | 0.0110 | 15% |
| Al–O | 2.017 | 1 | 0.0041 | 0.0042 | 0.0049 | 0.0061 | 0.0081 | 0.0103 | 16% |
| Al–O | 2.034 | 1 | 0.0042 | 0.0044 | 0.0052 | 0.0064 | 0.0086 | 0.0110 | 15% |
| Al–O | 2.051 | 1 | 0.0044 | 0.0046 | 0.0056 | 0.0070 | 0.0095 | 0.0122 | 9% |
| Al–O | 2.100 | 1 | 0.0049 | 0.0052 | 0.0065 | 0.0084 | 0.0116 | 0.0149 | 0% |
| Al–O | 2.109 | 1 | 0.0049 | 0.0052 | 0.0066 | 0.0084 | 0.0116 | 0.0150 | 1% |
| Sc–O | 2.070 | 1 | 0.0029 | 0.0030 | 0.0033 | 0.0039 | 0.0050 | 0.0063 | 49% |
| Sc–O | 2.077 | 1 | 0.0030 | 0.0030 | 0.0033 | 0.0039 | 0.0050 | 0.0063 | 48% |
| Sc–O | 2.083 | 1 | 0.0031 | 0.0032 | 0.0036 | 0.0042 | 0.0055 | 0.0070 | 47% |
| Sc–O | 2.107 | 1 | 0.0033 | 0.0034 | 0.0038 | 0.0046 | 0.0061 | 0.0077 | 44% |
| Sc–O | 2.111 | 1 | 0.0032 | 0.0032 | 0.0037 | 0.0044 | 0.0058 | 0.0073 | 44% |
| Sc–O | 2.116 | 1 | 0.0033 | 0.0034 | 0.0039 | 0.0047 | 0.0063 | 0.0079 | 43% |
| Sc–O | 2.116 | 1 | 0.0034 | 0.0035 | 0.0040 | 0.0049 | 0.0065 | 0.0082 | 42% |
| Sc–O | 2.135 | 1 | 0.0036 | 0.0037 | 0.0043 | 0.0053 | 0.0071 | 0.0091 | 35% |
| Sc–O | 2.136 | 1 | 0.0034 | 0.0034 | 0.0040 | 0.0048 | 0.0064 | 0.0081 | 38% |
| Sc–O | 2.141 | 1 | 0.0033 | 0.0034 | 0.0039 | 0.0048 | 0.0063 | 0.0080 | 37% |
| Sc–O | 2.141 | 1 | 0.0033 | 0.0034 | 0.0038 | 0.0047 | 0.0061 | 0.0078 | 37% |
| Sc–O | 2.143 | 1 | 0.0035 | 0.0036 | 0.0041 | 0.0050 | 0.0067 | 0.0085 | 35% |
| Sc–O | 2.143 | 1 | 0.0036 | 0.0037 | 0.0043 | 0.0053 | 0.0071 | 0.0090 | 37% |
| Sc–O | 2.146 | 1 | 0.0037 | 0.0038 | 0.0045 | 0.0056 | 0.0076 | 0.0097 | 39% |
| Sc–O | 2.147 | 1 | 0.0034 | 0.0035 | 0.0040 | 0.0049 | 0.0066 | 0.0083 | 36% |
| Sc–O | 2.151 | 1 | 0.0035 | 0.0036 | 0.0042 | 0.0051 | 0.0068 | 0.0087 | 34% |
| Sc–O | 2.163 | 1 | 0.0033 | 0.0034 | 0.0039 | 0.0047 | 0.0061 | 0.0078 | 38% |
| Sc–O | 2.169 | 1 | 0.0034 | 0.0035 | 0.0040 | 0.0049 | 0.0065 | 0.0082 | 37% |
| Sc–O | 2.174 | 1 | 0.0038 | 0.0040 | 0.0048 | 0.0060 | 0.0081 | 0.0104 | 38% |
| Sc–O | 2.177 | 1 | 0.0037 | 0.0038 | 0.0044 | 0.0055 | 0.0074 | 0.0095 | 33% |
| Sc–O | 2.178 | 1 | 0.0035 | 0.0036 | 0.0042 | 0.0051 | 0.0068 | 0.0086 | 35% |
| Sc–O | 2.189 | 1 | 0.0039 | 0.0041 | 0.0049 | 0.0062 | 0.0085 | 0.0109 | 39% |
| Sc–O | 2.192 | 1 | 0.0037 | 0.0038 | 0.0045 | 0.0056 | 0.0075 | 0.0096 | 31% |
| Sc–O | 2.197 | 1 | 0.0038 | 0.0039 | 0.0046 | 0.0057 | 0.0076 | 0.0098 | 34% |
| Sc–O | 2.218 | 1 | 0.0039 | 0.0040 | 0.0047 | 0.0059 | 0.0080 | 0.0102 | 33% |
| Sc–O | 2.224 | 1 | 0.0039 | 0.0041 | 0.0049 | 0.0062 | 0.0084 | 0.0108 | 29% |
| Sc–O | 2.227 | 1 | 0.0041 | 0.0043 | 0.0052 | 0.0066 | 0.0090 | 0.0115 | 30% |
| Sc–O | 2.229 | 1 | 0.0039 | 0.0040 | 0.0048 | 0.0060 | 0.0081 | 0.0103 | 32% |
| Sc–O | 2.238 | 1 | 0.0040 | 0.0042 | 0.0051 | 0.0064 | 0.0087 | 0.0112 | 33% |
| Sc–O | 2.251 | 1 | 0.0042 | 0.0044 | 0.0054 | 0.0069 | 0.0095 | 0.0123 | 31% |
| Ce–O | 2.261 | 1 | 0.0024 | 0.0024 | 0.0027 | 0.0032 | 0.0041 | 0.0051 | 55% |
| Ce–O | 2.306 | 1 | 0.0027 | 0.0027 | 0.0031 | 0.0037 | 0.0049 | 0.0062 | 51% |
| Ce–O | 2.322 | 1 | 0.0025 | 0.0026 | 0.0029 | 0.0035 | 0.0046 | 0.0058 | 49% |
| Ce–O | 2.344 | 1 | 0.0027 | 0.0028 | 0.0032 | 0.0039 | 0.0051 | 0.0065 | 47% |
| Ce–O | 2.462 | 1 | 0.0037 | 0.0039 | 0.0049 | 0.0064 | 0.0088 | 0.0114 | 34% |
| Ce–O | 2.488 | 1 | 0.0034 | 0.0036 | 0.0044 | 0.0057 | 0.0078 | 0.0100 | 30% |
| Ce–O | 2.492 | 1 | 0.0035 | 0.0037 | 0.0046 | 0.0058 | 0.0080 | 0.0104 | 30% |
| Ce–O | 2.505 | 1 | 0.0036 | 0.0038 | 0.0049 | 0.0063 | 0.0087 | 0.0113 | 27% |
| Ce–O | 2.508 | 1 | 0.0036 | 0.0042 | 0.0057 | 0.0076 | 0.0107 | 0.0140 | 32% |
| Ce–O | 2.513 | 1 | 0.0038 | 0.0041 | 0.0054 | 0.0071 | 0.0099 | 0.0129 | 25% |
| Ce–O | 2.519 | 1 | 0.0036 | 0.0039 | 0.0049 | 0.0064 | 0.0088 | 0.0114 | 27% |
| Ce–O | 2.532 | 1 | 0.0037 | 0.0040 | 0.0052 | 0.0067 | 0.0094 | 0.0122 | 27% |
| Ce–O | 2.538 | 1 | 0.0037 | 0.0040 | 0.0051 | 0.0066 | 0.0092 | 0.0119 | 23% |
| Ce–O | 2.586 | 1 | 0.0039 | 0.0047 | 0.0067 | 0.0090 | 0.0127 | 0.0166 | 21% |
| Ce–O | 2.595 | 1 | 0.0033 | 0.0036 | 0.0046 | 0.0060 | 0.0083 | 0.0107 | 19% |
| Ce–O | 2.606 | 1 | 0.0034 | 0.0037 | 0.0048 | 0.0063 | 0.0087 | 0.0112 | 19% |
| Ce–O | 2.609 | 1 | 0.0044 | 0.0050 | 0.0070 | 0.0095 | 0.0135 | 0.0176 | 16% |
| Ce–O | 2.610 | 1 | 0.0037 | 0.0041 | 0.0054 | 0.0071 | 0.0099 | 0.0129 | 17% |
| Ce–O | 2.629 | 1 | 0.0035 | 0.0039 | 0.0051 | 0.0066 | 0.0092 | 0.0120 | 16% |
| Ce–O | 2.631 | 1 | 0.0039 | 0.0044 | 0.0058 | 0.0078 | 0.0109 | 0.0142 | 13% |
| Ce–O | 2.637 | 1 | 0.0046 | 0.0054 | 0.0078 | 0.0107 | 0.0154 | 0.0201 | 4% |
| Ce–O | 2.648 | 1 | 0.0037 | 0.0041 | 0.0054 | 0.0072 | 0.0100 | 0.0130 | 14% |
| Ce–O | 2.651 | 1 | 0.0036 | 0.0040 | 0.0052 | 0.0069 | 0.0096 | 0.0125 | 14% |
| Ce–O | 2.654 | 1 | 0.0044 | 0.0056 | 0.0082 | 0.0112 | 0.0161 | 0.0211 | 11% |
| Ce–O | 2.660 | 1 | 0.0039 | 0.0044 | 0.0059 | 0.0078 | 0.0109 | 0.0142 | 12% |
| Ce–O | 2.695 | 1 | 0.0037 | 0.0041 | 0.0055 | 0.0073 | 0.0102 | 0.0132 | 12% |
| Ce–O | 2.699 | 1 | 0.0041 | 0.0045 | 0.0062 | 0.0082 | 0.0116 | 0.0151 | 11% |
| Ce–O | 2.707 | 1 | 0.0040 | 0.0045 | 0.0062 | 0.0082 | 0.0116 | 0.0152 | 9% |
| Ce–O | 2.714 | 1 | 0.0038 | 0.0042 | 0.0057 | 0.0075 | 0.0106 | 0.0137 | 11% |
| Ce–O | 2.752 | 1 | 0.0045 | 0.0058 | 0.0087 | 0.0120 | 0.0173 | 0.0228 | −1% |
| Ce–O | 2.772 | 1 | 0.0039 | 0.0046 | 0.0064 | 0.0086 | 0.0122 | 0.0159 | 5% |
| Ce–O | 2.778 | 1 | 0.0040 | 0.0047 | 0.0066 | 0.0089 | 0.0126 | 0.0165 | 4% |

Where a shell is narrow, a measurement sees its thermal σ² and the static variance of its lengths added together. By kind, and split at any gap of over 0.2 Å, these are:

| Pair | Contacts in the primitive cell | Mean length (Å) | Static variance (Å²) | Thermal σ² at 20 K (Å²) | At 300 K | Range of lengths (Å) | Range of σ² at 300 K |
| --- | --- | --- | --- | --- | --- | --- | --- |
| Al–O | 48 | 1.910 | 0.0052 | 0.0033 | 0.0044 | 1.809 to 2.109 | 0.0028 to 0.0084 |
| Sc–O | 30 | 2.160 | 0.0023 | 0.0036 | 0.0053 | 2.070 to 2.251 | 0.0039 to 0.0069 |
| Ce–O | 32 | 2.576 | 0.0172 | 0.0037 | 0.0072 | 2.261 to 2.778 | 0.0032 to 0.0120 |

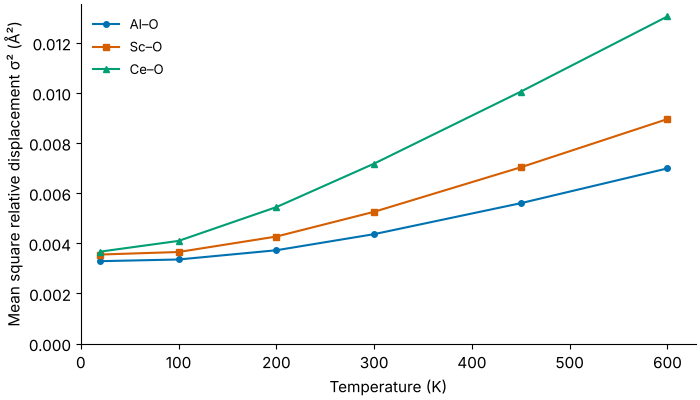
The mean σ² of each kind of near contact in F3. A stiff bond has a small value that rises slowly.

#### Pair distribution

Every pair within 13.5 Å adds a Gaussian of variance σ² at its distance. With ρᵢⱼ(r) the pairs of two elements per Å and per atom, each counted from both of its atoms, ρ the atoms per Å³ and w an element's weight, G(r) = Σ wᵢ·wⱼ·ρᵢⱼ(r)/(⟨w⟩²·r) − 4πr·ρ. Here ρ = 1/9.926. For X-rays w is taken as the atomic number, and for neutrons it is the natural element's scattering length in pymatgen's table. At 300 K, in 1/Å²:

| r (Å) | X-rays | neutrons |
| --- | --- | --- |
| 1.20 | −1.52 | −1.52 |
| 1.30 | −1.65 | −1.65 |
| 1.40 | −1.77 | −1.77 |
| 1.50 | −1.90 | −1.90 |
| 1.60 | −2.03 | −2.03 |
| 1.70 | −2.04 | −2.03 |
| 1.80 | −0.55 | −0.41 |
| 1.90 | 0.39 | 0.63 |
| 2.00 | −0.79 | 0.00 |
| 2.10 | −0.05 | 3.04 |
| 2.20 | −0.17 | 2.63 |
| 2.30 | −0.99 | −0.88 |
| 2.40 | −1.39 | −2.08 |
| 2.50 | 0.34 | −0.53 |
| 2.60 | 1.98 | 2.55 |
| 2.70 | 1.89 | 4.66 |
| 2.80 | 0.04 | 2.80 |
| 2.90 | −0.82 | 0.36 |
| 3.00 | −0.92 | −0.86 |
| 3.10 | 1.28 | −1.42 |
| 3.20 | 4.38 | −0.68 |
| 3.30 | 0.61 | −1.14 |
| 3.40 | −1.29 | −1.55 |
| 3.50 | −1.42 | −1.68 |
| 3.60 | 0.20 | −1.95 |
| 3.70 | 3.93 | −0.81 |
| 3.80 | 1.69 | −0.18 |
| 3.90 | −1.80 | −0.70 |
| 4.00 | −2.63 | −0.58 |
| 4.10 | −2.26 | 0.04 |
| 4.20 | −2.33 | −0.39 |
| 4.30 | −1.39 | 1.31 |
| 4.40 | 0.83 | 3.88 |
| 4.50 | 2.82 | 3.81 |
| 4.60 | 1.68 | 0.98 |
| 4.70 | −0.50 | −0.58 |
| 4.80 | −1.10 | −1.45 |
| 4.90 | −1.30 | −2.11 |
| 5.00 | −1.64 | −2.09 |
| 5.10 | −1.00 | −1.09 |
| 5.20 | 0.63 | 1.44 |
| 5.30 | 1.28 | 2.96 |
| 5.40 | −0.10 | 1.31 |
| 5.50 | −0.62 | −0.37 |
| 5.60 | −0.55 | −1.53 |
| 5.70 | −2.53 | −3.24 |
| 5.80 | −3.57 | −3.85 |
| 5.90 | −1.67 | −2.70 |
| 6.00 | 1.59 | −1.02 |
| 6.10 | 3.81 | 0.25 |
| 6.20 | 4.24 | 1.59 |
| 6.30 | 6.76 | 5.27 |
| 6.40 | 8.37 | 7.14 |
| 6.50 | 3.41 | 3.56 |
| 6.60 | −1.41 | −0.45 |
| 6.70 | −4.14 | −2.64 |
| 6.80 | −4.77 | −2.61 |
| 6.90 | −4.59 | −1.42 |
| 7.00 | −4.37 | −0.97 |
| 7.10 | −2.67 | −0.34 |
| 7.20 | 0.10 | 0.48 |
| 7.30 | 0.31 | −0.53 |
| 7.40 | −0.47 | −1.56 |
| 7.50 | −3.09 | −1.89 |
| 7.60 | −3.20 | −0.70 |
| 7.70 | −0.10 | 0.99 |
| 7.80 | 2.99 | 2.43 |
| 7.90 | 4.79 | 3.06 |
| 8.00 | 4.28 | 0.61 |

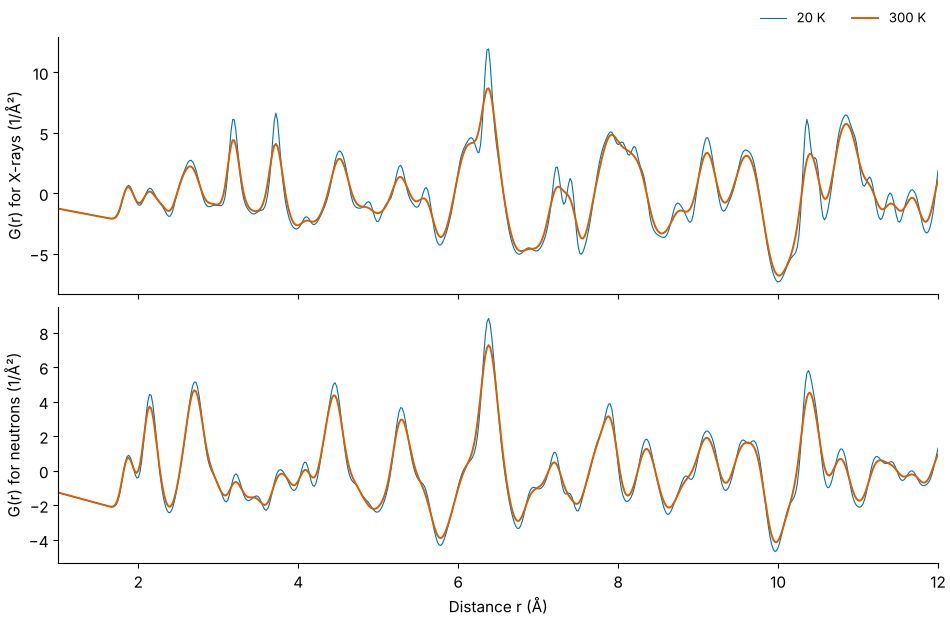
The reduced pair distribution function of F3 at 20 and 300 K, weighted for X-rays and for neutrons. The peaks' widths come from harmonic vibration alone, with no instrument's blur.

#### Kinetic energies and isotopes

An atom's kinetic energy K is half of its share of every mode's energy, and its mean force constant is its mass times its mean square angular frequency. K exceeds the classical 3kT/2 by an amount that, when hot, goes as the force constant over the mass, so among one element's sites the stiffest draws the heavy isotopes most. Modes too soft to count elsewhere are given their classical energy here. For a nominal isotope one unit heavier than the element's mean mass m, whether or not it has one, ln β = (K/kT − 3/2)/(m + 1), to first order in the mass. For the first site below at 300 K that is (54.991/25.852 − 1.5)/(16.00 + 1) = 36.89×10⁻³. Between two phases at equilibrium the difference of their 1000 ln β is the vibrational part of the fractionation, per thousand. In the heaviest elements the nucleus's size matters more.

| Element | Atoms | Nearest neighbour (Å) | K at 20 K (meV) | K at 300 K | K at 600 K | Force constant (N/m) | 1000 ln β at 300 K | At 600 K |
| --- | --- | --- | --- | --- | --- | --- | --- | --- |
| O | 1 | 1.850 | 42.771 | 54.991 | 86.426 | 233 | 36.89 | 10.09 |
| O | 1 | 1.809 | 48.242 | 58.566 | 88.506 | 289 | 45.03 | 12.46 |
| O | 1 | 1.825 | 45.211 | 56.581 | 87.347 | 258 | 40.51 | 11.14 |
| O | 1 | 1.856 | 47.405 | 57.636 | 87.906 | 272 | 42.91 | 11.78 |
| O | 1 | 1.967 | 41.074 | 53.147 | 85.260 | 201 | 32.70 | 8.77 |
| O | 1 | 1.856 | 44.335 | 55.549 | 86.678 | 239 | 38.16 | 10.38 |
| O | 1 | 1.865 | 46.272 | 56.741 | 87.347 | 257 | 40.88 | 11.14 |
| O | 1 | 1.907 | 41.255 | 53.410 | 85.432 | 205 | 33.30 | 8.96 |
| O | 1 | 1.901 | 44.126 | 55.304 | 86.517 | 234 | 37.61 | 10.20 |
| O | 1 | 1.913 | 43.742 | 54.935 | 86.293 | 228 | 36.76 | 9.94 |
| O | 1 | 1.939 | 42.028 | 53.713 | 85.578 | 209 | 33.98 | 9.13 |
| O | 1 | 1.874 | 43.332 | 54.778 | 86.217 | 226 | 36.41 | 9.85 |
| O | 1 | 1.810 | 48.235 | 58.666 | 88.599 | 292 | 45.26 | 12.56 |
| O | 1 | 1.945 | 39.916 | 52.453 | 84.877 | 191 | 31.12 | 8.33 |
| O | 1 | 1.898 | 44.209 | 55.430 | 86.606 | 237 | 37.89 | 10.30 |
| O | 1 | 1.810 | 48.044 | 58.290 | 88.323 | 284 | 44.40 | 12.25 |
| O | 1 | 1.903 | 45.529 | 56.026 | 86.903 | 244 | 39.25 | 10.64 |
| O | 1 | 1.834 | 46.499 | 57.104 | 87.601 | 264 | 41.70 | 11.43 |
| O | 1 | 1.875 | 43.537 | 54.984 | 86.344 | 230 | 36.88 | 10.00 |
| O | 1 | 1.911 | 42.974 | 54.541 | 86.083 | 223 | 35.87 | 9.70 |
| O | 1 | 1.923 | 42.123 | 53.710 | 85.568 | 209 | 33.98 | 9.12 |
| O | 1 | 1.842 | 45.720 | 56.785 | 87.455 | 261 | 40.98 | 11.26 |
| O | 1 | 1.842 | 46.181 | 57.088 | 87.618 | 265 | 41.66 | 11.45 |
| O | 1 | 1.889 | 44.886 | 55.678 | 86.714 | 239 | 38.46 | 10.42 |
| Al | 1 | 1.822 | 39.701 | 52.542 | 84.953 | 325 | 19.03 | 5.11 |
| Al | 1 | 1.862 | 39.992 | 52.647 | 84.996 | 327 | 19.17 | 5.14 |
| Al | 1 | 1.856 | 40.401 | 52.844 | 85.100 | 331 | 19.44 | 5.21 |
| Al | 1 | 1.810 | 39.659 | 52.468 | 84.906 | 323 | 18.93 | 5.08 |
| Al | 1 | 1.809 | 40.185 | 52.856 | 85.133 | 333 | 19.46 | 5.24 |
| Al | 1 | 1.842 | 40.485 | 52.973 | 85.186 | 335 | 19.62 | 5.27 |
| Al | 1 | 1.825 | 39.647 | 52.559 | 84.966 | 326 | 19.05 | 5.12 |
| Al | 1 | 1.810 | 39.919 | 52.803 | 85.119 | 333 | 19.39 | 5.23 |
| Sc | 1 | 2.135 | 25.557 | 45.120 | 80.879 | 241 | 5.34 | 1.40 |
| Sc | 1 | 2.116 | 25.674 | 45.273 | 80.968 | 248 | 5.47 | 1.44 |
| Sc | 1 | 2.111 | 26.002 | 45.390 | 81.028 | 252 | 5.56 | 1.46 |
| Sc | 1 | 2.077 | 25.691 | 45.383 | 81.033 | 253 | 5.56 | 1.46 |
| Sc | 1 | 2.070 | 26.046 | 45.445 | 81.061 | 255 | 5.61 | 1.48 |
| Ce | 1 | 2.462 | 13.582 | 40.736 | 78.564 | 227 | 0.54 | 0.14 |
| Ce | 1 | 2.488 | 13.969 | 40.828 | 78.612 | 237 | 0.56 | 0.14 |
| Ce | 1 | 2.261 | 14.119 | 41.200 | 78.814 | 284 | 0.66 | 0.17 |

### Limits

The motion is harmonic, so the peaks are symmetric. These values have no error bar of their own. The potential has no spins, so magnetic order, its heat capacity and its coupling to the lattice are left out. No separate long-range electric term is added to the phonons, so the splitting of longitudinal from transverse optical modes is missing at Γ and rough near it.

## Optical properties of Ce3Sc5Al8O24 in polymorph F3

Values are for ordering F3-2 (P1) alone. It stands for 100% of this polymorph's weight at 300 K, which includes any orderings that have no DFT of their own or relax to nearly the same structure.

#### Set-up

The cell has 40 atoms, and these vectors in Å, which fix the axes x, y and z and all fractional coordinates: a₁ = (7.2562, -0.0016, 0.0034); a₂ = (-0.0037, 7.3940, 0.0014); a₃ = (-0.0016, -0.0080, 7.4264). The ground state is that of r²SCAN+rVV10 in VASP, at 600 eV on a 3×3×3 mesh, with 259 valence electrons. A Hubbard U − J of 4.3 eV on the f shell of Ce is added, as calculated in VASP for this composition, chosen within the range tried to match HSE06's gap, and the structure is kept as it was relaxed, without a U and with the relaxation's own spins. The spins are in the lowest collinear order that was found for a cell of 40 atoms, with opposed sublattices.

```
       N       E                     dE             d eps       ncg     rms          rms(c)
DAV:   1    -0.493899219250E+03   -0.49390E+03   -0.13766E-03 14640   0.208E-01    0.446E-02
DAV:   2    -0.493899231451E+03   -0.12201E-04   -0.10469E-04  9942   0.673E-02    0.411E-02
DAV:   3    -0.493899240973E+03   -0.95217E-05   -0.24279E-05  9258   0.463E-02    0.322E-02
DAV:   4    -0.493899262508E+03   -0.21535E-04   -0.19055E-05  9240   0.444E-02    0.152E-02
DAV:   5    -0.493899267170E+03   -0.46617E-05   -0.13601E-05  8943   0.345E-02
   1 F= -.49389927E+03 E0= -.49389927E+03  d E =-.140588E-11  mag=    -1.0000
```

Its density was then held while many empty bands were found on other meshes. ε₂ is the sum of the squared dipoles of all the vertical transitions at each energy, integrated by tetrahedra, and ε₁ follows from it by the Kramers–Kronig relation. This treats electrons and holes as independent, so it has no excitons, no local fields and no transitions that need a phonon. These are the optical run's main settings.

```
ENCUT = 600
NBANDS = 254
ISMEAR = -5
SIGMA = 0.03
ISPIN = 2
LDAU = True
LDAUL = -1 -1 -1 3
LDAUU = 0.0 0.0 0.0 4.3
METAGGA = R2SCAN
LUSE_VDW = True
BPARAM = 11.95
CPARAM = 0.0093
ICHARG = 11
LOPTICS = True
OMEGAMAX = 120
NEDOS = 12001
CSHIFT = 1e-06
```

#### Convergence

On the 2×2×2 mesh VASP's real part begins with the static tensor:

```
  frequency dependent      REAL DIELECTRIC FUNCTION (independent particle, no local field effects) density-density
     E(ev)        X           Y           Z          XY          YZ          ZX
    0.000000    3.998843    3.927627    3.959987   -0.002214   -0.000630   -0.003185
```

On the 3×3×3 mesh VASP's real part begins with the static tensor:

```
  frequency dependent      REAL DIELECTRIC FUNCTION (independent particle, no local field effects) density-density
     E(ev)        X           Y           Z          XY          YZ          ZX
    0.000000    4.029806    3.955633    3.994177   -0.001987    0.000235   -0.002800
```

| Mesh | Distinct points | Bands | Complete to (eV) | Least direct gap (eV) | ε₁(0) along x | Along y | Along z | Mean |
| --- | --- | --- | --- | --- | --- | --- | --- | --- |
| 2×2×2 | 8 | 264 | 18.43 | 3.226 | 3.999 | 3.928 | 3.960 | 3.962 |
| 3×3×3 | 14 | 270 | 19.46 | 3.226 | 4.030 | 3.956 | 3.994 | 3.993 |

A run is complete up to its top band's lowest level, measured from the valence top. VASP rounds the number of bands up to suit its processors, so two meshes can have unlike numbers. The finer mesh is the one used from here on. As a check, the static limit was also summed directly from the dipoles at the mesh's points, as ε = 1 + (8π e²/V) Σ w r²/ΔE, where r² is the squared dipole as a mean over x, y and z, with e² = 14.400 eV Å, V = 398.45 Å³ and w each point's weight with its spins. That gives 3.989, against 3.993 from VASP. Up to 16 eV, where both runs are complete, this sum is 3.341 on the coarser mesh and 3.337 on the finer. The table shows how this sum and the oscillator strengths build up with the transitions' energy.

| Up to (eV) | ε₁(0) so far | Electrons' worth of strength |
| --- | --- | --- |
| 4 | 1.004 | 0.01 |
| 5 | 1.009 | 0.05 |
| 6 | 1.150 | 1.36 |
| 7 | 1.553 | 6.30 |
| 8 | 1.944 | 12.68 |
| 9 | 2.358 | 21.33 |
| 10 | 2.677 | 29.56 |
| 11 | 2.863 | 35.46 |
| 12 | 2.986 | 40.16 |
| 14 | 3.149 | 48.07 |
| 16 | 3.337 | 60.36 |
| 18 | 3.545 | 77.75 |
| 20 | 3.702 | 94.08 |
| 22 | 3.811 | 107.79 |
| 24 | 3.896 | 120.75 |
| 26 | 3.908 | 122.96 |
| 28 | 3.916 | 124.57 |
| 30 | 3.921 | 125.80 |
| all | 3.989 | 148.30 |

A complete set of bands would give about the cell's 259 electrons, so 111 are missing, all in transitions above 19.46 eV. One electron's strength at the energy ΔE adds (4π e² ħ²/mV)/ΔE² = 3.46 eV²/ΔE² to the static permittivity. So the permittivity here is too low, by at most 111 × 3.46/19.46² = 1.01, and by less as far as those transitions lie higher.

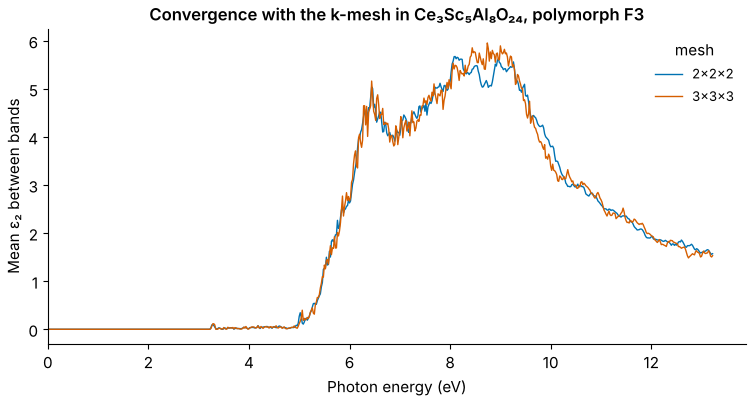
The mean ε₂ of transitions between bands on each k-mesh, as calculated, with no shift and no further smoothing.

#### The gap

The band edges were sought on the finer mesh and in a further run at the held density, at Γ and at the points where the band edges lay without a U. These are VASP's levels in eV round the gap, where the edges and the least direct gap lie.

```
 spin component 2
 k-point     1 :       0.0000    0.0000    0.0000
  band No.  band energies     occupation
    129       7.7855      1.00000
    130       8.5351      1.00000
    131      11.7613      0.00000
    132      11.9241      0.00000
```

So r²SCAN+rVV10+U has the valence top at Γ, spin 2 and the conduction bottom at Γ, spin 2, and its gap is 11.7613 − 8.5351 = 3.226 eV. The least direct gap is 3.226 eV, at Γ, spin 2.

A semilocal functional tends to make gaps too narrow, so the levels were calculated again in the hybrid HSE06, with no U. A gap needs fewer k-points than a spectrum does. It was run at 500 eV on a 2×2×2 mesh, with the points where the band edges lay without a U added at no weight where the mesh lacks them. r²SCAN+U was run first with the same settings and no rVV10, to give the starting orbitals and a gap to compare with.

```
 spin component 1
 k-point     1 :       0.0000    0.0000    0.0000
  band No.  band energies     occupation
    128       6.9529      1.00000
    129       7.8726      1.00000
    130      11.8189      0.00000
    131      11.9521      0.00000
 k-point     2 :       0.5000    0.0000    0.0000
  band No.  band energies     occupation
    128       6.8283      1.00000
    129       7.8814      1.00000
    130      11.8361      0.00000
    131      11.9246      0.00000
 k-point     3 :       0.0000    0.5000    0.0000
  band No.  band energies     occupation
    128       6.7742      1.00000
    129       7.8788      1.00000
    130      11.8273      0.00000
    131      11.9324      0.00000
 k-point     4 :       0.5000    0.5000    0.0000
  band No.  band energies     occupation
    128       6.8625      1.00000
    129       7.8810      1.00000
    130      11.9218      0.00000
    131      11.9789      0.00000
 k-point     5 :       0.0000    0.0000    0.5000
  band No.  band energies     occupation
    128       6.8549      1.00000
    129       7.8802      1.00000
    130      11.8402      0.00000
    131      12.0115      0.00000
 k-point     6 :       0.5000    0.0000    0.5000
  band No.  band energies     occupation
    128       6.8675      1.00000
    129       7.8781      1.00000
    130      11.9018      0.00000
    131      11.9983      0.00000
 k-point     7 :       0.0000    0.5000    0.5000
  band No.  band energies     occupation
    128       6.7781      1.00000
    129       7.8784      1.00000
    130      11.8014      0.00000
    131      11.9158      0.00000
 k-point     8 :       0.5000    0.5000    0.5000
  band No.  band energies     occupation
    128       6.8127      1.00000
    129       7.8729      1.00000
    130      11.8618      0.00000
    131      11.9543      0.00000
 k-point     9 :       0.0000    0.0000    0.3333
  band No.  band energies     occupation
    128       6.8218      1.00000
    129       7.8784      1.00000
    130      11.8379      0.00000
    131      12.0035      0.00000
 k-point    10 :       0.3333    0.3333    0.3333
  band No.  band energies     occupation
    128       6.8109      1.00000
    129       7.8756      1.00000
    130      11.8815      0.00000
    131      11.9644      0.00000
 spin component 2
 k-point     1 :       0.0000    0.0000    0.0000
  band No.  band energies     occupation
    129       7.7778      1.00000
    130       8.5284      1.00000
    131      11.7899      0.00000
    132      11.9494      0.00000
 k-point     2 :       0.5000    0.0000    0.0000
  band No.  band energies     occupation
    129       7.7719      1.00000
    130       8.5013      1.00000
    131      11.8170      0.00000
    132      11.9220      0.00000
 k-point     3 :       0.0000    0.5000    0.0000
  band No.  band energies     occupation
    129       7.7717      1.00000
    130       8.5273      1.00000
    131      11.8157      0.00000
    132      11.9285      0.00000
 k-point     4 :       0.5000    0.5000    0.0000
  band No.  band energies     occupation
    129       7.7705      1.00000
    130       8.5104      1.00000
    131      11.9150      0.00000
    132      11.9720      0.00000
 k-point     5 :       0.0000    0.0000    0.5000
  band No.  band energies     occupation
    129       7.7709      1.00000
    130       8.5227      1.00000
    131      11.8184      0.00000
    132      12.0009      0.00000
 k-point     6 :       0.5000    0.0000    0.5000
  band No.  band energies     occupation
    129       7.7666      1.00000
    130       8.5029      1.00000
    131      11.8871      0.00000
    132      11.9907      0.00000
 k-point     7 :       0.0000    0.5000    0.5000
  band No.  band energies     occupation
    129       7.7641      1.00000
    130       8.5211      1.00000
    131      11.7903      0.00000
    132      11.9201      0.00000
 k-point     8 :       0.5000    0.5000    0.5000
  band No.  band energies     occupation
    129       7.7609      1.00000
    130       8.5096      1.00000
    131      11.8547      0.00000
    132      11.9565      0.00000
 k-point     9 :       0.0000    0.0000    0.3333
  band No.  band energies     occupation
    129       7.7726      1.00000
    130       8.5241      1.00000
    131      11.8141      0.00000
    132      11.9942      0.00000
 k-point    10 :       0.3333    0.3333    0.3333
  band No.  band energies     occupation
    129       7.7659      1.00000
    130       8.5121      1.00000
    131      11.8739      0.00000
    132      11.9615      0.00000
```

Its gap is 11.7899 − 8.5284 = 3.261 eV, and its least direct gap among these few points 3.261 eV. The hybrid then took these settings and cycles.

```
ENCUT = 500
NBANDS = 176
ISPIN = 2
GGA = PE
LHFCALC = True
HFSCREEN = 0.20787
PRECFOCK = Fast
```

```
       N       E                     dE             d eps       ncg     rms          rms(c)
DAV:   1    -0.410914398440E+03   -0.41091E+03   -0.61487E+00 11640   0.141E+01    0.131E+01
DAV:   2    -0.410961383744E+03   -0.46985E-01   -0.53127E-01 12728   0.388E+00    0.139E+01
DAV:   3    -0.410936188420E+03    0.25195E-01   -0.92402E-02 13784   0.142E+00    0.116E+01
DAV:   4    -0.410928218423E+03    0.79700E-02   -0.21910E-02 13144   0.699E-01    0.895E+00
DAV:   5    -0.410925124879E+03    0.30935E-02   -0.28582E-03  7816   0.319E-01    0.674E+00
DAV:   6    -0.410924030655E+03    0.10942E-02   -0.41833E-03  9024   0.309E-01    0.505E+00
DAV:   7    -0.410923593551E+03    0.43710E-03   -0.72274E-04  6440   0.230E-01    0.379E+00
DAV:   8    -0.410923402639E+03    0.19091E-03   -0.70343E-04  5320   0.245E-01
   1 F= -.41092340E+03 E0= -.41092340E+03  d E =-.263181E-46  mag=    -1.0000
```

These are its levels at every point that was run.

```
 spin component 1
 k-point     1 :       0.0000    0.0000    0.0000
  band No.  band energies     occupation
    128       6.1344      1.00000
    129       8.3585      1.00000
    130      12.3176      0.00000
    131      12.5012      0.00000
 k-point     2 :       0.5000    0.0000    0.0000
  band No.  band energies     occupation
    128       5.9989      1.00000
    129       8.3637      1.00000
    130      12.3538      0.00000
    131      12.4779      0.00000
 k-point     3 :       0.0000    0.5000    0.0000
  band No.  band energies     occupation
    128       5.9281      1.00000
    129       8.3617      1.00000
    130      12.3479      0.00000
    131      12.4884      0.00000
 k-point     4 :       0.5000    0.5000    0.0000
  band No.  band energies     occupation
    128       6.0110      1.00000
    129       8.3615      1.00000
    130      12.4420      0.00000
    131      12.5344      0.00000
 k-point     5 :       0.0000    0.0000    0.5000
  band No.  band energies     occupation
    128       6.0036      1.00000
    129       8.3616      1.00000
    130      12.3584      0.00000
    131      12.5657      0.00000
 k-point     6 :       0.5000    0.0000    0.5000
  band No.  band energies     occupation
    128       6.0141      1.00000
    129       8.3591      1.00000
    130      12.4451      0.00000
    131      12.5251      0.00000
 k-point     7 :       0.0000    0.5000    0.5000
  band No.  band energies     occupation
    128       5.9300      1.00000
    129       8.3592      1.00000
    130      12.3120      0.00000
    131      12.4617      0.00000
 k-point     8 :       0.5000    0.5000    0.5000
  band No.  band energies     occupation
    128       5.9731      1.00000
    129       8.3545      1.00000
    130      12.3856      0.00000
    131      12.5009      0.00000
 k-point     9 :       0.0000    0.0000    0.3333
  band No.  band energies     occupation
    128       5.9805      1.00000
    129       8.3609      1.00000
    130      12.3503      0.00000
    131      12.5557      0.00000
 k-point    10 :       0.3333    0.3333    0.3333
  band No.  band energies     occupation
    128       5.9644      1.00000
    129       8.3577      1.00000
    130      12.4028      0.00000
    131      12.5186      0.00000
 spin component 2
 k-point     1 :       0.0000    0.0000    0.0000
  band No.  band energies     occupation
    129       8.2429      1.00000
    130       9.0166      1.00000
    131      12.2794      0.00000
    132      12.4989      0.00000
 k-point     2 :       0.5000    0.0000    0.0000
  band No.  band energies     occupation
    129       8.2392      1.00000
    130       8.9949      1.00000
    131      12.3298      0.00000
    132      12.4717      0.00000
 k-point     3 :       0.0000    0.5000    0.0000
  band No.  band energies     occupation
    129       8.2386      1.00000
    130       9.0158      1.00000
    131      12.3242      0.00000
    132      12.4841      0.00000
 k-point     4 :       0.5000    0.5000    0.0000
  band No.  band energies     occupation
    129       8.2363      1.00000
    130       8.9993      1.00000
    131      12.4216      0.00000
    132      12.5215      0.00000
 k-point     5 :       0.0000    0.0000    0.5000
  band No.  band energies     occupation
    129       8.2412      1.00000
    130       9.0106      1.00000
    131      12.3198      0.00000
    132      12.5484      0.00000
 k-point     6 :       0.5000    0.0000    0.5000
  band No.  band energies     occupation
    129       8.2382      1.00000
    130       8.9942      1.00000
    131      12.4081      0.00000
    132      12.5210      0.00000
 k-point     7 :       0.0000    0.5000    0.5000
  band No.  band energies     occupation
    129       8.2364      1.00000
    130       9.0099      1.00000
    131      12.2876      0.00000
    132      12.4701      0.00000
 k-point     8 :       0.5000    0.5000    0.5000
  band No.  band energies     occupation
    129       8.2329      1.00000
    130       8.9975      1.00000
    131      12.3663      0.00000
    132      12.5010      0.00000
 k-point     9 :       0.0000    0.0000    0.3333
  band No.  band energies     occupation
    129       8.2416      1.00000
    130       9.0122      1.00000
    131      12.3111      0.00000
    132      12.5425      0.00000
 k-point    10 :       0.3333    0.3333    0.3333
  band No.  band energies     occupation
    129       8.2358      1.00000
    130       9.0006      1.00000
    131      12.3819      0.00000
    132      12.5142      0.00000
```

The valence top lies at Γ in spin 2 and the conduction bottom at Γ in spin 2, so the gap is 12.2794 − 9.0166 = 3.263 eV. Among these points the least direct gap is 3.263 eV, at Γ. At the same settings the hybrid thus changes the gap by +0.001 eV. Those settings, with no rVV10, a lower cutoff and fewer points, take the gap from r²SCAN+rVV10+U's 3.226 to 3.261 eV, which no error bar here covers. Against the gap of the spectrum's own bands, HSE06's lies 3.2628 − 3.2262 = 0.0366 eV higher. Moving all their empty levels up by that puts their least direct gap at 3.226 + 0.037 = 3.26 eV.

U was chosen so that r²SCAN+U gives HSE06's gap in this composition, so the two gaps agree largely by construction.

These are the gaps within each spin, from the levels of those two runs.

| Spin | r²SCAN+U (eV) | HSE06 (eV) | Change |
| --- | --- | --- | --- |
| 1 | 3.920 | 3.948 | +0.028 |
| 2 | 3.262 | 3.263 | +0.001 |

For an error bar both were run again on a 1×1×1 mesh. First r²SCAN+U, then HSE06:

```
 spin component 2
 k-point     1 :       0.0000    0.0000    0.0000
  band No.  band energies     occupation
    129       7.7851      1.00000
    130       8.5337      1.00000
    131      11.7756      0.00000
    132      11.9309      0.00000
```

```
 spin component 2
 k-point     3 :       0.3333    0.3333    0.3333
  band No.  band energies     occupation
    129       8.3008      1.00000
    130       9.0587      1.00000
    131      12.3679      0.00000
    132      12.5054      0.00000
 spin component 2
 k-point     1 :       0.0000    0.0000    0.0000
  band No.  band energies     occupation
    129       8.2530      1.00000
    130       9.0250      1.00000
    131      12.2945      0.00000
    132      12.5102      0.00000
```

Here the gaps are 11.7756 − 8.5337 = 3.242 eV and 12.2945 − 9.0587 = 3.236 eV, so the hybrid's change is -0.006 eV. HSE06's gaps on the two meshes differ by |3.2628 − 3.2358| = 0.0270 eV.

Heavy atoms' orbitals make up part of the band edges, so r²SCAN+U was also run with spinors and spin–orbit coupling, self-consistently on a 2×2×2 mesh with the points where the band edges lay without a U added, and with the spins along z. These are the edges without the coupling, and then with it, where each level holds one electron.

```
 spin component 2
 k-point     1 :       0.0000    0.0000    0.0000
  band No.  band energies     occupation
    129       7.7774      1.00000
    130       8.5290      1.00000
    131      11.7896      0.00000
    132      11.9494      0.00000
 spin component 2
 k-point     7 :       0.0000    0.5000    0.5000
  band No.  band energies     occupation
    129       7.7637      1.00000
    130       8.5217      1.00000
    131      11.7894      0.00000
    132      11.9201      0.00000
```

```
 k-point     3 :       0.0000    0.5000    0.0000
  band No.  band energies     occupation
    256       6.7792      1.00000
    257       7.8274      1.00000
    258       7.8966      1.00000
    259       8.5342      1.00000
    260      11.8170      0.00000
    261      11.8274      0.00000
    262      11.9264      0.00000
    263      11.9326      0.00000
 k-point     1 :       0.0000    0.0000    0.0000
  band No.  band energies     occupation
    256       6.9681      1.00000
    257       7.8182      1.00000
    258       7.8993      1.00000
    259       8.5338      1.00000
    260      11.7901      0.00000
    261      11.8168      0.00000
    262      11.9477      0.00000
    263      11.9523      0.00000
```

The gap goes from 11.7894 − 8.5290 = 3.260 eV to 11.7901 − 8.5342 = 3.256 eV, a change of -0.005 eV. Added to HSE06's gap, that gives 3.26 eV. The spectrum below leaves the coupling out.

#### Which transitions are allowed

A transition's oscillator strength along an axis is f = ΔE |r|² / (ħ²/2m), with r the dipole between its two states, read from VASP's file WAVEDER. It is added up over degenerate levels, for one spin. ħ²/2m is 3.810 eV Å². Here and below, physical constants are CODATA's. V1 is the highest filled band and C1 the lowest empty one. Here a transition counts as allowed if f reaches 0.05 along some axis, as forbidden if it stays under 0.001, and as weak in between. These are the lowest at the points of the further run, among those from at most the 11 highest filled bands to at most the 7 lowest empty ones, with r²SCAN+rVV10+U's own energies.

At Γ:

| ΔE (eV) | Spin | From | To | r² along x, y, z (Å²) | f along x | f along y | f along z | Kind |
| --- | --- | --- | --- | --- | --- | --- | --- | --- |
| 3.226 | 2 | V1 (Ce f 95%) | C1 (Sc d 73% and O p 12%) | 0.0069, 0.0223, 0.0045 | 0.0058 | 0.0189 | 0.0038 | weak |
| 3.389 | 2 | V1 (Ce f 95%) | C2 (Sc d 83%) | 0.0000, 0.0010, 0.0005 | 0.0000 | 0.0008 | 0.0004 | forbidden |
| 3.509 | 2 | V1 (Ce f 95%) | C3 (Sc d 88%) | 0.0004, 0.0001, 0.0038 | 0.0004 | 0.0001 | 0.0035 | weak |
| 3.567 | 2 | V1 (Ce f 95%) | C4 (Sc d 85%) | 0.0017, 0.0002, 0.0008 | 0.0015 | 0.0002 | 0.0007 | weak |
| 3.602 | 2 | V1 (Ce f 95%) | C5 (Sc d 85%) | 0.0000, 0.0007, 0.0005 | 0.0000 | 0.0006 | 0.0005 | forbidden |
| 3.636 | 2 | V1 (Ce f 95%) | C6 (Sc d 85%) | 0.0000, 0.0001, 0.0010 | 0.0000 | 0.0001 | 0.0009 | forbidden |
| 3.703 | 2 | V1 (Ce f 95%) | C7 (Sc d 88%) | 0.0002, 0.0003, 0.0012 | 0.0002 | 0.0003 | 0.0011 | weak |
| 3.915 | 1 | V1 (Ce f 98%) | C1 (Sc d 76% and O p 11%) | 0.0002, 0.0000, 0.0000 | 0.0003 | 0.0000 | 0.0000 | forbidden |
| 3.976 | 2 | V2 (Ce f 96%) | C1 (Sc d 73% and O p 12%) | 0.0000, 0.0018, 0.0091 | 0.0000 | 0.0019 | 0.0095 | weak |
| 4.051 | 1 | V1 (Ce f 98%) | C2 (Sc d 83%) | 0.0000, 0.0000, 0.0000 | 0.0000 | 0.0000 | 0.0001 | forbidden |
| 4.139 | 2 | V2 (Ce f 96%) | C2 (Sc d 83%) | 0.0023, 0.0004, 0.0009 | 0.0025 | 0.0004 | 0.0010 | weak |
| 4.174 | 1 | V1 (Ce f 98%) | C3 (Sc d 88%) | 0.0000, 0.0001, 0.0001 | 0.0000 | 0.0001 | 0.0001 | forbidden |

At (0, 0, 0.333):

| ΔE (eV) | Spin | From | To | r² along x, y, z (Å²) | f along x | f along y | f along z | Kind |
| --- | --- | --- | --- | --- | --- | --- | --- | --- |
| 3.262 | 2 | V1 (Ce f 95%) | C1 (Sc d 76% and O p 11%) | 0.0061, 0.0207, 0.0043 | 0.0052 | 0.0177 | 0.0037 | weak |
| 3.442 | 2 | V1 (Ce f 95%) | C2 (Sc d 83%) | 0.0000, 0.0020, 0.0003 | 0.0000 | 0.0018 | 0.0003 | weak |
| 3.501 | 2 | V1 (Ce f 95%) | C3 (Sc d 86%) | 0.0001, 0.0016, 0.0014 | 0.0001 | 0.0015 | 0.0013 | weak |
| 3.580 | 2 | V1 (Ce f 95%) | C4 (Sc d 84%) | 0.0050, 0.0000, 0.0010 | 0.0047 | 0.0000 | 0.0009 | weak |
| 3.631 | 2 | V1 (Ce f 95%) | C5 (Sc d 87%) | 0.0010, 0.0004, 0.0004 | 0.0009 | 0.0004 | 0.0004 | forbidden |
| 3.665 | 2 | V1 (Ce f 95%) | C6 (Sc d 86%) | 0.0030, 0.0011, 0.0002 | 0.0029 | 0.0011 | 0.0002 | weak |
| 3.748 | 2 | V1 (Ce f 95%) | C7 (Sc d 86%) | 0.0000, 0.0001, 0.0003 | 0.0000 | 0.0001 | 0.0003 | forbidden |
| 3.931 | 1 | V1 (Ce f 98%) | C1 (Sc d 79% and O p 10%) | 0.0002, 0.0000, 0.0001 | 0.0002 | 0.0000 | 0.0001 | forbidden |
| 4.011 | 2 | V2 (Ce f 97%) | C1 (Sc d 76% and O p 11%) | 0.0003, 0.0011, 0.0025 | 0.0003 | 0.0012 | 0.0026 | weak |
| 4.099 | 1 | V1 (Ce f 98%) | C2 (Sc d 83%) | 0.0002, 0.0000, 0.0001 | 0.0003 | 0.0000 | 0.0001 | forbidden |
| 4.152 | 1 | V1 (Ce f 98%) | C3 (Sc d 86%) | 0.0000, 0.0000, 0.0002 | 0.0000 | 0.0000 | 0.0002 | forbidden |
| 4.191 | 2 | V2 (Ce f 97%) | C2 (Sc d 83%) | 0.0012, 0.0002, 0.0011 | 0.0013 | 0.0002 | 0.0013 | weak |

At (0.333, 0.333, 0.333):

| ΔE (eV) | Spin | From | To | r² along x, y, z (Å²) | f along x | f along y | f along z | Kind |
| --- | --- | --- | --- | --- | --- | --- | --- | --- |
| 3.326 | 2 | V1 (Ce f 95%) | C1 (Sc d 79%) | 0.0007, 0.0072, 0.0019 | 0.0006 | 0.0063 | 0.0017 | weak |
| 3.418 | 2 | V1 (Ce f 95%) | C2 (Sc d 85%) | 0.0003, 0.0007, 0.0003 | 0.0003 | 0.0006 | 0.0003 | forbidden |
| 3.480 | 2 | V1 (Ce f 95%) | C3 (Sc d 88%) | 0.0015, 0.0001, 0.0003 | 0.0014 | 0.0001 | 0.0002 | weak |
| 3.585 | 2 | V1 (Ce f 95%) | C4 (Sc d 84%) | 0.0006, 0.0004, 0.0003 | 0.0005 | 0.0004 | 0.0002 | forbidden |
| 3.635 | 2 | V1 (Ce f 95%) | C5 (Sc d 86%) | 0.0025, 0.0001, 0.0007 | 0.0024 | 0.0001 | 0.0006 | weak |
| 3.669 | 2 | V1 (Ce f 95%) | C6 (Sc d 85%) | 0.0005, 0.0027, 0.0001 | 0.0005 | 0.0026 | 0.0001 | weak |
| 3.727 | 2 | V1 (Ce f 95%) | C7 (Sc d 85%) | 0.0021, 0.0007, 0.0012 | 0.0021 | 0.0007 | 0.0012 | weak |
| 3.978 | 1 | V1 (Ce f 98%) | C1 (Sc d 81%) | 0.0002, 0.0000, 0.0002 | 0.0002 | 0.0000 | 0.0002 | forbidden |
| 4.064 | 1 | V1 (Ce f 98%) | C2 (Sc d 85%) | 0.0003, 0.0001, 0.0001 | 0.0003 | 0.0001 | 0.0001 | forbidden |
| 4.078 | 2 | V2 (Ce f 97%) | C1 (Sc d 79%) | 0.0001, 0.0017, 0.0002 | 0.0001 | 0.0018 | 0.0002 | weak |
| 4.123 | 1 | V1 (Ce f 98%) | C3 (Sc d 88%) | 0.0002, 0.0001, 0.0003 | 0.0003 | 0.0001 | 0.0003 | forbidden |
| 4.170 | 2 | V2 (Ce f 97%) | C2 (Sc d 85%) | 0.0013, 0.0001, 0.0002 | 0.0014 | 0.0001 | 0.0002 | weak |

The lowest transition, at Γ, goes from Ce f 95% to Sc d 73% and O p 12%. It is weak, with f = 0.019 along y. None of the transitions listed is allowed.

#### The spectrum

These are rows of VASP's imaginary part, every 0.1 eV and then every 0.5, on the 3×3×3 mesh, from just under the gap, before any shift.

```
  frequency dependent IMAGINARY DIELECTRIC FUNCTION (independent particle, no local field effects) density-density
     E(ev)      X         Y         Z        XY        YZ        ZX
    3.000000    0.000000    0.000000    0.000000    0.000000    0.000000    0.000000
    3.100000    0.000000    0.000000    0.000000    0.000000    0.000000    0.000000
    3.200000    0.000000    0.000000    0.000000    0.000000    0.000000    0.000000
    3.300000    0.034414    0.246843    0.039730   -0.080653    0.088770   -0.030506
    3.400000    0.021534    0.023128    0.012211   -0.005074    0.009038   -0.004520
    3.500000    0.035847    0.060789    0.037551   -0.010406    0.022323    0.011120
    3.600000    0.017245    0.007051    0.010671    0.002817    0.003403    0.010839
    3.700000    0.003415    0.004012    0.005723   -0.000452    0.004008    0.000775
    3.800000    0.008793    0.016576    0.023984   -0.003852    0.013393    0.000158
    3.900000    0.141747    0.024261    0.035672   -0.014696    0.009881    0.030767
    4.000000    0.000487    0.007692    0.019345   -0.000678    0.008647   -0.000364
    4.100000    0.082617    0.037343    0.028939   -0.032492    0.024995   -0.011354
    4.200000    0.033584    0.008628    0.020566    0.005632    0.007292    0.012290
    4.300000    0.027635    0.036390    0.065043   -0.003190    0.011647   -0.008173
    4.400000    0.051214    0.012788    0.010786    0.005276    0.000474    0.005070
    4.500000    0.053640    0.022331    0.026110   -0.001167    0.001301    0.013819
    4.600000    0.043153    0.045282    0.035059   -0.002988   -0.019520    0.011059
    4.700000    0.089391    0.030439    0.046608    0.016117    0.010636    0.013162
    4.800000    0.048628    0.039736    0.012943    0.010999    0.010210    0.010309
    4.900000    0.147146    0.048764    0.034515    0.027057    0.011464    0.041728
    5.000000    0.102025    0.103688    0.144973   -0.016425   -0.013281    0.004919
    5.100000    0.254311    0.186582    0.282232    0.044910   -0.011827   -0.022568
    5.200000    0.221149    0.190885    0.345178    0.001064   -0.032045   -0.045274
    5.300000    0.270886    0.296274    0.282458   -0.001848    0.000658   -0.030519
    5.400000    0.636534    0.628141    0.697078   -0.096577   -0.069115   -0.089036
    5.500000    1.226432    1.532925    1.503698    0.059705    0.098928   -0.151110
    5.600000    1.423088    1.820349    1.455723   -0.042658    0.014292   -0.052746
    5.700000    2.222169    1.762861    1.821972   -0.131970   -0.170550   -0.006284
    5.800000    2.065850    1.808729    2.174885   -0.054345    0.234851    0.076066
    5.900000    2.561631    2.603361    2.641121   -0.073050   -0.064339    0.047653
    6.000000    2.547304    2.725113    2.732349    0.067999    0.019252   -0.082879
    6.100000    3.917909    3.382261    3.357557    0.031975    0.088947   -0.001985
    6.200000    4.264358    3.514632    4.280120    0.100748   -0.057897   -0.098762
    6.300000    4.890959    4.613656    4.644458   -0.222714    0.198631   -0.040717
    6.400000    4.466193    4.303528    4.626833    0.147483   -0.217437   -0.156860
    6.500000    4.853862    4.216602    4.492159    0.077697   -0.147547   -0.178797
    6.600000    4.796833    4.072473    4.259239    0.197579   -0.088840   -0.031087
    6.700000    4.788779    3.968485    3.984598   -0.124709   -0.278893   -0.065561
    6.800000    4.124235    3.580483    3.762546    0.035409   -0.291558   -0.008960
    6.900000    3.965074    3.499495    3.656422    0.005202    0.049422    0.107022
    7.000000    4.901541    3.721233    3.817625   -0.279730    0.081052   -0.073668
    7.100000    4.987343    3.867754    3.982013    0.381410   -0.122813    0.014854
    7.200000    4.444546    3.797258    3.813333   -0.131604   -0.158592    0.054409
    7.300000    4.533381    3.764175    3.983887    0.035296   -0.066010   -0.025384
    7.400000    4.937912    4.169919    4.302968    0.085321   -0.070002   -0.125226
    7.500000    4.823616    4.408886    4.899315   -0.004416   -0.056259    0.004197
    7.600000    4.896050    4.891256    4.410043    0.140713   -0.059894    0.042311
    7.700000    4.802868    4.940935    4.860350    0.141599   -0.004755    0.085540
    7.800000    4.905877    5.078705    4.639099   -0.156029    0.411228    0.039760
    7.900000    5.112855    5.035807    4.521503    0.073972    0.038932   -0.081503
    8.000000    5.271841    5.764218    4.534426   -0.050780    0.227042   -0.221983
    8.100000    5.475692    5.767484    5.229002   -0.094172    0.072731    0.188940
    8.200000    5.657910    5.705589    5.221942   -0.122515    0.144509    0.102649
    8.300000    5.740711    5.923257    5.221238    0.381232    0.068194    0.209419
    8.400000    5.652670    5.760861    5.443446    0.040230   -0.121004    0.174328
    8.500000    6.099954    5.913441    5.148898   -0.007220    0.026629   -0.041423
    8.600000    5.652223    5.939665    5.370549   -0.077754    0.392007    0.031976
    8.700000    5.603630    5.644366    4.899341   -0.116322    0.251643    0.136337
    8.800000    5.643158    6.358302    5.472908   -0.042777    0.124434    0.006194
    8.900000    6.007956    5.650017    5.068899   -0.042330   -0.040114    0.033732
    9.000000    6.396368    5.737556    5.595644   -0.135023    0.063953    0.117471
    9.100000    5.872203    5.551138    5.617832    0.043823    0.083040    0.143478
    9.200000    5.668419    5.727956    5.457341   -0.060594    0.149581    0.003997
    9.300000    5.175877    4.866379    5.179616   -0.097665   -0.003581   -0.029501
    9.400000    5.151872    4.798619    5.258129   -0.023505   -0.106757   -0.103085
    9.500000    4.837490    4.219587    5.004272    0.093940   -0.146807   -0.091170
    9.600000    4.433920    3.799370    4.526664   -0.017700   -0.002678    0.053554
    9.700000    4.274358    3.715139    4.618487   -0.000217   -0.056206    0.051749
    9.800000    4.216179    3.373586    4.044413   -0.003370   -0.128646   -0.033856
    9.900000    3.902723    3.128164    3.453432   -0.056598   -0.091433   -0.001051
   10.000000    3.819396    3.123009    3.363239   -0.008617   -0.036436   -0.047947
   10.100000    3.480086    2.973033    3.242953    0.091140   -0.111429    0.019158
   10.200000    3.311237    2.953876    3.234084   -0.023544   -0.065533   -0.060724
   10.300000    2.899346    3.012701    3.454006   -0.061740   -0.043823   -0.042989
   10.400000    2.939833    2.984388    3.420897   -0.046844   -0.132043   -0.031648
   10.500000    2.725417    2.951605    3.356451    0.001150   -0.083208   -0.033449
   10.600000    2.843705    3.152863    3.240055    0.070799   -0.031456    0.019420
   10.700000    2.727096    3.041265    3.238848    0.016818   -0.018335   -0.001734
   10.800000    2.609921    2.752044    3.140534   -0.034116    0.006272    0.017817
   10.900000    2.634858    2.571232    3.032195    0.023037    0.006956   -0.009724
   11.000000    2.603093    2.621369    2.895891   -0.039843    0.005808   -0.000928
   11.100000    2.197286    2.321611    2.671300    0.004967   -0.015890   -0.005285
   11.200000    2.095647    2.325447    2.708892   -0.032405    0.066017    0.055066
   11.300000    1.955448    2.335376    2.556279   -0.012536    0.074832   -0.020709
   11.400000    2.048969    2.356028    2.868562    0.026553   -0.033116   -0.023019
   11.500000    1.836489    2.250952    2.697594   -0.020613   -0.036232   -0.037829
   11.600000    1.848619    2.309936    2.584964    0.017485   -0.023587    0.009469
   11.700000    1.920321    2.284750    2.514145    0.026611   -0.028627    0.001564
   11.800000    1.787507    2.289712    2.448620   -0.021084    0.014411    0.032459
   11.900000    1.692183    2.031183    2.314888    0.038622    0.015248    0.008542
   12.000000    1.714613    1.982161    2.160717    0.071542   -0.042376    0.020622
   12.100000    1.658382    1.828441    2.001357    0.009716   -0.075036   -0.005940
   12.200000    1.605022    1.697377    1.962229    0.028034   -0.051457   -0.001589
   12.300000    1.568973    1.682897    1.893375    0.013748   -0.042658    0.034499
   12.400000    1.564625    1.955079    2.012277    0.006598   -0.015414    0.019411
   12.500000    1.538204    1.936881    1.868783   -0.038264    0.031203    0.003200
   12.600000    1.623333    1.789790    1.603752    0.061417    0.141303   -0.021068
   12.700000    1.582378    1.489217    1.695197   -0.060296    0.023128    0.068497
   12.800000    1.434230    1.551541    1.651494   -0.006840    0.027520    0.013585
   12.900000    1.338840    1.853195    1.709728    0.052621   -0.017313    0.043995
   13.000000    1.379283    1.640105    1.500794    0.032217    0.014860    0.012658
   13.100000    1.492992    1.703835    1.584724    0.020691   -0.002985    0.007445
   13.200000    1.324197    1.680299    1.464605    0.004570   -0.026254   -0.044849
   13.500000    1.447604    1.851488    1.572547   -0.006681   -0.010625    0.007434
   14.000000    1.673763    1.888420    1.864567    0.060468   -0.042226    0.022333
   14.500000    1.773178    1.974911    2.035055   -0.041649   -0.021090    0.071560
   15.000000    1.927448    2.309249    2.257985    0.014553    0.051747   -0.097527
   15.500000    2.267467    2.492398    2.405599    0.005642    0.019785   -0.052667
   16.000000    2.599826    2.588293    2.569498   -0.037284    0.036285    0.022869
   16.500000    2.558157    2.562765    2.812061   -0.054236    0.050003    0.016321
   17.000000    3.032932    2.884342    2.724754    0.070691    0.017889   -0.045617
   17.500000    2.878439    2.787522    2.698457   -0.055996   -0.060202    0.058824
   18.000000    3.140816    2.772598    2.749927   -0.017441    0.143513   -0.020271
   18.500000    2.420012    2.278121    2.317541   -0.040640    0.101747   -0.041879
   19.000000    2.419500    2.174601    2.302043   -0.025852    0.035609    0.046031
```

Every transition under 30 eV was moved up by the 0.037 eV that brings the gap to HSE06's, with its dipole kept, and ε₁ was found again. That takes the mean static permittivity from 3.99 to 3.98, with principal values from 3.94 to 4.02.

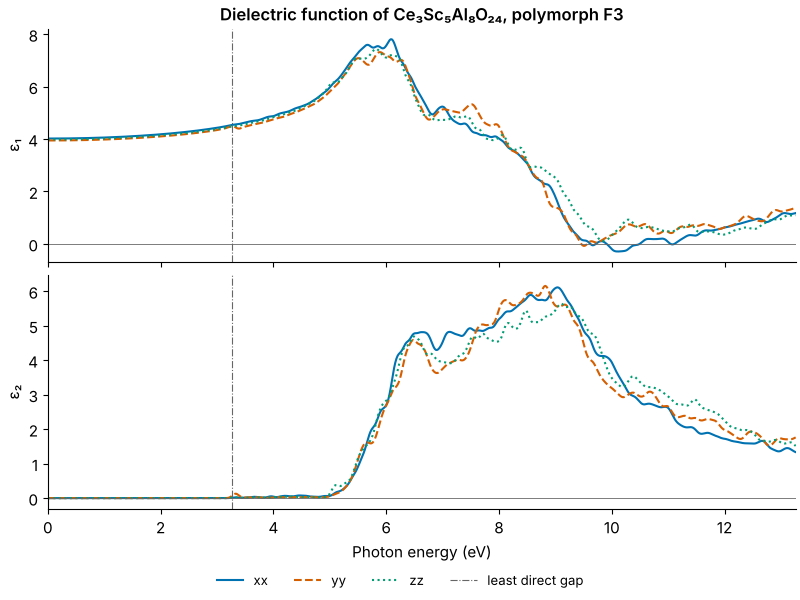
The real (top) and imaginary (bottom) diagonal parts of the dielectric tensor from independent transitions in r²SCAN+rVV10+U, moved up by 0.04 eV to HSE06's gap, smoothed by 0.05 eV.

The table gives the tensor that results, in the axes above, each value as a mean over 0.02 eV. The complex index is n + ik = √ε, the absorption coefficient is α = 4πk/λ, and the reflectance face on is |(√ε − 1)/(√ε + 1)|². In the table n, k and α are those of the mean of the tensor's diagonal, and R is the mean over its three principal polarisations.

| Energy (eV) | ε₁ xx | ε₁ yy | ε₁ zz | ε₁ xy | ε₁ xz | ε₁ yz | ε₂ xx | ε₂ yy | ε₂ zz | ε₂ xy | ε₂ xz | ε₂ yz | n | k | α (1/µm) | R (%) |
| --- | --- | --- | --- | --- | --- | --- | --- | --- | --- | --- | --- | --- | --- | --- | --- | --- |
| 0.0 | 4.02 | 3.94 | 3.98 | 0.00 | 0.00 | 0.00 | 0.00 | 0.00 | 0.00 | 0.00 | 0.00 | 0.00 | 1.995 | 0.000 | 0.00 | 11.0 |
| 0.5 | 4.03 | 3.95 | 3.99 | 0.00 | 0.00 | 0.00 | 0.00 | 0.00 | 0.00 | 0.00 | 0.00 | 0.00 | 1.998 | 0.000 | 0.00 | 11.1 |
| 1.0 | 4.06 | 3.98 | 4.02 | 0.00 | 0.00 | 0.00 | 0.00 | 0.00 | 0.00 | 0.00 | 0.00 | 0.00 | 2.005 | 0.000 | 0.00 | 11.2 |
| 1.5 | 4.11 | 4.03 | 4.07 | 0.00 | 0.00 | 0.00 | 0.00 | 0.00 | 0.00 | 0.00 | 0.00 | 0.00 | 2.017 | 0.000 | 0.00 | 11.4 |
| 2.0 | 4.18 | 4.10 | 4.14 | 0.00 | 0.00 | 0.00 | 0.00 | 0.00 | 0.00 | 0.00 | 0.00 | 0.00 | 2.035 | 0.000 | 0.00 | 11.6 |
| 2.3 | 4.24 | 4.15 | 4.20 | 0.00 | 0.00 | 0.00 | 0.00 | 0.00 | 0.00 | 0.00 | 0.00 | 0.00 | 2.048 | 0.000 | 0.00 | 11.8 |
| 2.4 | 4.26 | 4.18 | 4.22 | 0.00 | 0.00 | 0.00 | 0.00 | 0.00 | 0.00 | 0.00 | 0.00 | 0.00 | 2.054 | 0.000 | 0.00 | 11.9 |
| 2.5 | 4.28 | 4.20 | 4.24 | 0.00 | 0.00 | 0.00 | 0.00 | 0.00 | 0.00 | 0.00 | 0.00 | 0.00 | 2.059 | 0.000 | 0.00 | 12.0 |
| 2.6 | 4.31 | 4.22 | 4.26 | 0.00 | 0.00 | 0.00 | 0.00 | 0.00 | 0.00 | 0.00 | 0.00 | 0.00 | 2.065 | 0.000 | 0.00 | 12.1 |
| 2.7 | 4.34 | 4.25 | 4.29 | -0.01 | 0.00 | 0.00 | 0.00 | 0.00 | 0.00 | 0.00 | 0.00 | 0.00 | 2.072 | 0.000 | 0.00 | 12.2 |
| 2.8 | 4.36 | 4.28 | 4.32 | -0.01 | 0.00 | 0.00 | 0.00 | 0.00 | 0.00 | 0.00 | 0.00 | 0.00 | 2.078 | 0.000 | 0.00 | 12.3 |
| 2.9 | 4.40 | 4.31 | 4.35 | -0.01 | -0.01 | 0.01 | 0.00 | 0.00 | 0.00 | 0.00 | 0.00 | 0.00 | 2.086 | 0.000 | 0.00 | 12.4 |
| 3.0 | 4.43 | 4.34 | 4.38 | -0.01 | -0.01 | 0.01 | 0.00 | 0.00 | 0.00 | 0.00 | 0.00 | 0.00 | 2.094 | 0.000 | 0.00 | 12.5 |
| 3.1 | 4.46 | 4.38 | 4.41 | -0.01 | -0.01 | 0.01 | 0.00 | 0.00 | 0.00 | 0.00 | 0.00 | 0.00 | 2.102 | 0.000 | 0.00 | 12.6 |
| 3.2 | 4.51 | 4.44 | 4.45 | -0.02 | -0.01 | 0.02 | 0.00 | 0.00 | 0.00 | 0.00 | 0.00 | 0.00 | 2.113 | 0.000 | 0.00 | 12.8 |
| 3.3 | 4.56 | 4.59 | 4.51 | -0.06 | -0.02 | 0.06 | 0.03 | 0.15 | 0.02 | -0.06 | -0.02 | 0.06 | 2.134 | 0.016 | 0.53 | 13.1 |
| 3.4 | 4.58 | 4.39 | 4.52 | 0.02 | 0.01 | -0.03 | 0.00 | 0.00 | 0.00 | 0.00 | 0.00 | 0.00 | 2.120 | 0.000 | 0.01 | 12.9 |
| 3.5 | 4.63 | 4.48 | 4.57 | 0.01 | 0.01 | -0.01 | 0.00 | 0.00 | 0.00 | 0.00 | 0.00 | 0.00 | 2.135 | 0.001 | 0.02 | 13.1 |
| 3.6 | 4.70 | 4.54 | 4.62 | 0.01 | 0.02 | 0.00 | 0.01 | 0.01 | 0.01 | 0.00 | 0.01 | 0.00 | 2.150 | 0.002 | 0.08 | 13.3 |
| 3.7 | 4.69 | 4.59 | 4.66 | 0.00 | -0.01 | 0.00 | 0.03 | 0.03 | 0.01 | -0.01 | 0.01 | 0.01 | 2.156 | 0.006 | 0.23 | 13.4 |
| 3.8 | 4.76 | 4.62 | 4.70 | 0.00 | -0.01 | -0.01 | 0.01 | 0.01 | 0.01 | 0.00 | 0.00 | 0.01 | 2.166 | 0.003 | 0.11 | 13.6 |
| 3.9 | 4.87 | 4.69 | 4.77 | -0.01 | 0.00 | -0.01 | 0.02 | 0.01 | 0.01 | 0.00 | 0.00 | 0.00 | 2.185 | 0.002 | 0.09 | 13.8 |
| 4.0 | 4.82 | 4.74 | 4.83 | 0.01 | -0.01 | 0.00 | 0.04 | 0.01 | 0.01 | -0.01 | 0.00 | 0.00 | 2.190 | 0.005 | 0.18 | 13.9 |
| 4.1 | 4.98 | 4.81 | 4.88 | -0.01 | -0.01 | -0.01 | 0.04 | 0.05 | 0.06 | -0.01 | -0.01 | 0.03 | 2.211 | 0.011 | 0.47 | 14.2 |
| 4.2 | 5.04 | 4.87 | 4.97 | 0.01 | 0.01 | -0.01 | 0.08 | 0.02 | 0.03 | 0.00 | 0.02 | 0.01 | 2.227 | 0.010 | 0.41 | 14.5 |
| 4.3 | 5.06 | 4.95 | 5.01 | 0.01 | -0.02 | -0.02 | 0.05 | 0.02 | 0.04 | 0.00 | 0.01 | 0.01 | 2.238 | 0.008 | 0.33 | 14.6 |
| 4.4 | 5.19 | 5.01 | 5.07 | 0.01 | -0.01 | -0.01 | 0.07 | 0.03 | 0.03 | 0.01 | 0.00 | 0.00 | 2.257 | 0.010 | 0.44 | 14.9 |
| 4.5 | 5.23 | 5.12 | 5.20 | 0.00 | -0.02 | -0.01 | 0.04 | 0.03 | 0.03 | 0.00 | 0.01 | 0.00 | 2.277 | 0.007 | 0.33 | 15.2 |
| 4.6 | 5.29 | 5.21 | 5.29 | 0.00 | -0.03 | -0.01 | 0.05 | 0.02 | 0.04 | 0.00 | 0.02 | -0.01 | 2.294 | 0.008 | 0.36 | 15.4 |
| 4.7 | 5.47 | 5.29 | 5.41 | 0.01 | -0.03 | 0.01 | 0.03 | 0.02 | 0.02 | 0.00 | 0.00 | 0.00 | 2.322 | 0.005 | 0.23 | 15.8 |
| 4.8 | 5.61 | 5.45 | 5.57 | 0.00 | -0.03 | 0.00 | 0.02 | 0.01 | 0.01 | 0.00 | 0.00 | 0.00 | 2.354 | 0.003 | 0.14 | 16.3 |
| 4.9 | 5.79 | 5.60 | 5.76 | 0.00 | -0.03 | 0.00 | 0.06 | 0.03 | 0.03 | 0.01 | 0.02 | 0.01 | 2.391 | 0.008 | 0.40 | 16.8 |
| 5.0 | 5.98 | 5.82 | 6.07 | -0.02 | -0.06 | 0.00 | 0.02 | 0.02 | 0.05 | 0.00 | 0.00 | 0.00 | 2.440 | 0.006 | 0.30 | 17.5 |
| 5.1 | 6.23 | 6.01 | 5.99 | 0.00 | -0.05 | -0.07 | 0.24 | 0.13 | 0.71 | 0.00 | -0.06 | 0.14 | 2.466 | 0.073 | 3.78 | 18.0 |
| 5.2 | 6.43 | 6.25 | 6.29 | -0.03 | -0.07 | -0.05 | 0.21 | 0.17 | 0.35 | 0.02 | -0.03 | 0.01 | 2.515 | 0.048 | 2.55 | 18.6 |
| 5.3 | 6.69 | 6.52 | 6.42 | -0.03 | -0.01 | -0.01 | 0.39 | 0.40 | 0.49 | -0.01 | -0.09 | -0.07 | 2.559 | 0.083 | 4.48 | 19.2 |
| 5.4 | 7.02 | 6.89 | 6.90 | -0.05 | -0.03 | -0.01 | 0.69 | 0.66 | 0.63 | -0.10 | -0.04 | -0.10 | 2.637 | 0.125 | 6.87 | 20.4 |
| 5.5 | 7.32 | 7.13 | 7.07 | 0.10 | -0.01 | 0.11 | 0.87 | 1.17 | 1.24 | 0.00 | -0.10 | 0.06 | 2.686 | 0.203 | 11.34 | 21.2 |
| 5.6 | 7.40 | 6.95 | 6.99 | -0.09 | 0.07 | 0.04 | 1.25 | 1.58 | 1.47 | -0.04 | -0.05 | -0.02 | 2.681 | 0.268 | 15.19 | 21.3 |
| 5.7 | 7.67 | 6.76 | 7.18 | 0.06 | 0.04 | -0.10 | 1.96 | 1.51 | 1.61 | -0.12 | 0.10 | 0.11 | 2.702 | 0.313 | 18.06 | 21.7 |
| 5.8 | 7.45 | 7.17 | 7.56 | -0.03 | 0.16 | 0.13 | 2.12 | 1.73 | 2.14 | 0.05 | -0.11 | 0.10 | 2.743 | 0.365 | 21.44 | 22.4 |
| 5.9 | 7.36 | 7.28 | 7.10 | 0.14 | 0.04 | -0.22 | 2.90 | 2.43 | 2.77 | -0.27 | 0.03 | 0.14 | 2.737 | 0.493 | 29.50 | 23.0 |
| 6.0 | 7.45 | 7.12 | 6.94 | 0.17 | -0.06 | -0.12 | 2.65 | 2.61 | 2.81 | 0.10 | -0.08 | 0.00 | 2.723 | 0.494 | 30.06 | 22.8 |
| 6.1 | 7.96 | 7.19 | 7.39 | 0.08 | -0.03 | -0.11 | 3.31 | 3.08 | 3.13 | 0.09 | 0.10 | 0.12 | 2.799 | 0.567 | 35.04 | 24.1 |
| 6.2 | 7.41 | 7.12 | 7.39 | -0.11 | -0.06 | -0.15 | 4.00 | 3.06 | 3.33 | 0.16 | 0.01 | -0.07 | 2.774 | 0.624 | 39.21 | 24.2 |
| 6.3 | 7.19 | 7.31 | 7.00 | 0.03 | -0.02 | -0.01 | 4.15 | 3.76 | 4.27 | -0.14 | -0.22 | 0.07 | 2.775 | 0.731 | 46.66 | 24.9 |
| 6.4 | 6.35 | 6.35 | 6.32 | 0.14 | -0.02 | -0.27 | 4.05 | 4.14 | 4.09 | 0.00 | -0.04 | -0.17 | 2.635 | 0.777 | 50.41 | 23.7 |
| 6.5 | 5.82 | 5.43 | 5.36 | 0.04 | -0.02 | -0.02 | 4.77 | 4.81 | 4.82 | -0.02 | -0.26 | -0.34 | 2.536 | 0.946 | 62.32 | 24.3 |
| 6.6 | 5.65 | 5.22 | 5.07 | 0.03 | 0.12 | 0.02 | 4.91 | 4.75 | 4.86 | 0.05 | -0.15 | -0.07 | 2.500 | 0.968 | 64.78 | 24.2 |
| 6.7 | 5.35 | 4.69 | 4.82 | -0.26 | 0.11 | -0.11 | 5.00 | 4.41 | 4.20 | -0.05 | -0.14 | -0.14 | 2.416 | 0.939 | 63.77 | 23.0 |
| 6.8 | 4.81 | 4.80 | 4.78 | 0.13 | 0.15 | -0.02 | 4.70 | 3.71 | 4.38 | -0.17 | -0.05 | -0.17 | 2.367 | 0.900 | 62.04 | 22.1 |
| 6.9 | 5.07 | 4.92 | 4.60 | -0.06 | 0.22 | 0.24 | 4.17 | 3.56 | 3.94 | 0.04 | 0.08 | -0.10 | 2.354 | 0.826 | 57.75 | 21.1 |
| 7.0 | 5.22 | 5.08 | 4.68 | 0.04 | -0.08 | 0.09 | 4.10 | 3.66 | 3.84 | -0.30 | 0.10 | 0.02 | 2.378 | 0.813 | 57.69 | 21.2 |
| 7.1 | 4.95 | 5.04 | 4.65 | 0.23 | 0.05 | -0.15 | 4.52 | 3.77 | 3.77 | 0.19 | 0.10 | -0.08 | 2.367 | 0.849 | 61.08 | 21.5 |
| 7.2 | 4.74 | 5.07 | 4.81 | -0.14 | -0.05 | 0.08 | 4.79 | 3.98 | 3.91 | -0.06 | 0.23 | -0.13 | 2.380 | 0.888 | 64.79 | 22.1 |
| 7.3 | 4.48 | 4.88 | 4.68 | 0.16 | -0.04 | 0.11 | 4.74 | 4.02 | 4.14 | -0.11 | -0.08 | -0.09 | 2.349 | 0.915 | 67.71 | 22.1 |
| 7.4 | 4.68 | 5.13 | 4.78 | 0.13 | 0.08 | 0.14 | 4.81 | 4.03 | 4.22 | 0.05 | -0.17 | -0.13 | 2.386 | 0.912 | 68.39 | 22.4 |
| 7.5 | 4.30 | 5.40 | 4.82 | 0.04 | 0.08 | 0.15 | 5.00 | 4.31 | 4.73 | 0.10 | -0.02 | -0.11 | 2.405 | 0.973 | 73.96 | 23.4 |
| 7.6 | 4.38 | 5.13 | 4.35 | 0.09 | 0.14 | 0.20 | 4.86 | 5.06 | 4.57 | 0.14 | 0.01 | -0.13 | 2.378 | 1.016 | 78.23 | 23.5 |
| 7.7 | 4.16 | 4.68 | 4.48 | -0.13 | 0.15 | 0.19 | 4.68 | 5.11 | 4.90 | 0.09 | 0.08 | -0.03 | 2.350 | 1.042 | 81.31 | 23.6 |
| 7.8 | 4.14 | 4.59 | 4.12 | -0.05 | -0.09 | 0.43 | 5.01 | 5.02 | 4.65 | -0.03 | 0.05 | 0.23 | 2.323 | 1.053 | 83.28 | 23.5 |
| 7.9 | 4.05 | 4.43 | 3.85 | 0.09 | -0.11 | -0.12 | 4.66 | 4.81 | 4.34 | 0.05 | 0.03 | 0.12 | 2.268 | 1.015 | 81.30 | 22.5 |
| 8.0 | 3.97 | 4.56 | 3.98 | -0.11 | 0.02 | 0.16 | 5.17 | 5.52 | 4.43 | 0.09 | -0.03 | 0.09 | 2.314 | 1.089 | 88.31 | 23.9 |
| 8.1 | 3.88 | 3.92 | 4.21 | -0.03 | 0.23 | 0.01 | 5.51 | 5.79 | 5.24 | -0.05 | 0.00 | 0.04 | 2.326 | 1.185 | 97.31 | 25.4 |
| 8.2 | 3.56 | 3.48 | 3.53 | 0.15 | 0.08 | 0.10 | 5.31 | 5.58 | 5.02 | -0.06 | 0.03 | 0.14 | 2.224 | 1.193 | 99.14 | 24.7 |
| 8.3 | 3.46 | 3.48 | 3.62 | 0.17 | 0.09 | -0.06 | 5.53 | 5.60 | 4.81 | 0.13 | 0.12 | 0.15 | 2.224 | 1.195 | 100.50 | 24.7 |
| 8.4 | 3.30 | 3.36 | 3.80 | -0.19 | 0.05 | -0.10 | 5.74 | 5.65 | 5.05 | 0.11 | 0.15 | -0.08 | 2.235 | 1.226 | 104.42 | 25.3 |
| 8.5 | 3.21 | 3.13 | 2.81 | -0.08 | -0.24 | 0.08 | 5.71 | 6.02 | 5.54 | -0.08 | 0.10 | -0.03 | 2.186 | 1.316 | 113.37 | 26.4 |
| 8.6 | 2.64 | 2.77 | 3.14 | -0.10 | 0.08 | 0.28 | 5.90 | 5.89 | 4.94 | 0.00 | -0.06 | 0.24 | 2.135 | 1.306 | 113.88 | 26.0 |
| 8.7 | 2.44 | 2.40 | 2.85 | -0.03 | 0.09 | -0.06 | 5.77 | 5.88 | 5.12 | -0.06 | 0.12 | 0.22 | 2.087 | 1.339 | 118.07 | 26.3 |
| 8.8 | 2.06 | 2.14 | 2.71 | -0.04 | -0.07 | -0.17 | 5.73 | 6.34 | 5.31 | -0.05 | 0.09 | 0.17 | 2.066 | 1.401 | 125.00 | 27.3 |
| 8.9 | 2.25 | 1.38 | 2.62 | -0.09 | -0.01 | -0.19 | 5.90 | 5.94 | 5.35 | 0.07 | 0.02 | 0.11 | 2.023 | 1.416 | 127.78 | 27.5 |
| 9.0 | 1.76 | 1.47 | 2.44 | -0.07 | -0.11 | -0.11 | 5.99 | 5.45 | 5.38 | -0.04 | 0.21 | 0.17 | 1.976 | 1.419 | 129.42 | 27.3 |
| 9.1 | 1.22 | 1.36 | 2.18 | -0.05 | 0.00 | -0.05 | 6.02 | 5.50 | 5.77 | 0.03 | 0.10 | -0.07 | 1.945 | 1.482 | 136.69 | 28.5 |
| 9.2 | 0.72 | 0.92 | 1.90 | -0.09 | -0.15 | -0.18 | 5.60 | 5.50 | 5.38 | 0.02 | 0.02 | 0.10 | 1.844 | 1.490 | 138.90 | 28.6 |
| 9.3 | 0.50 | 0.46 | 1.27 | 0.01 | -0.09 | -0.21 | 5.66 | 5.21 | 5.60 | -0.15 | -0.18 | 0.10 | 1.772 | 1.549 | 146.00 | 29.8 |
| 9.4 | 0.32 | 0.19 | 1.14 | 0.03 | -0.16 | -0.22 | 5.32 | 5.09 | 5.33 | 0.03 | -0.02 | -0.09 | 1.708 | 1.538 | 146.48 | 29.7 |
| 9.5 | 0.17 | -0.20 | 0.74 | 0.16 | 0.03 | -0.02 | 4.69 | 4.43 | 5.15 | 0.13 | -0.10 | -0.16 | 1.581 | 1.505 | 144.91 | 29.4 |
| 9.6 | 0.22 | 0.22 | 0.76 | -0.01 | 0.04 | -0.02 | 4.78 | 4.04 | 4.76 | 0.04 | 0.02 | -0.06 | 1.572 | 1.439 | 140.02 | 27.7 |
| 9.7 | -0.05 | -0.03 | 0.40 | -0.04 | 0.00 | -0.17 | 4.12 | 3.92 | 4.78 | 0.05 | 0.01 | 0.04 | 1.480 | 1.444 | 141.92 | 28.2 |
| 9.8 | 0.14 | 0.09 | 0.06 | -0.04 | -0.02 | -0.10 | 4.02 | 3.52 | 4.27 | 0.01 | -0.05 | -0.10 | 1.420 | 1.386 | 137.69 | 27.0 |
| 9.9 | 0.07 | 0.25 | 0.13 | 0.01 | 0.01 | -0.01 | 4.10 | 3.35 | 3.83 | -0.06 | 0.04 | -0.15 | 1.399 | 1.343 | 134.80 | 25.9 |
| 10.0 | -0.18 | 0.37 | 0.36 | 0.04 | 0.01 | 0.00 | 4.09 | 3.30 | 3.51 | -0.06 | -0.08 | -0.06 | 1.382 | 1.314 | 133.18 | 25.2 |
| 10.1 | -0.29 | 0.41 | 0.51 | 0.03 | -0.03 | -0.04 | 3.62 | 3.03 | 3.27 | 0.06 | 0.03 | -0.09 | 1.327 | 1.246 | 127.53 | 23.8 |
| 10.2 | -0.21 | 0.67 | 0.82 | -0.07 | -0.06 | -0.01 | 3.31 | 2.84 | 3.14 | 0.00 | -0.01 | -0.01 | 1.333 | 1.162 | 120.09 | 21.7 |
| 10.3 | -0.20 | 0.76 | 0.96 | -0.04 | 0.00 | -0.03 | 3.02 | 3.06 | 3.43 | -0.06 | -0.08 | -0.07 | 1.362 | 1.162 | 121.33 | 21.9 |
| 10.4 | -0.06 | 0.63 | 0.61 | 0.02 | 0.02 | -0.04 | 2.98 | 3.06 | 3.59 | -0.07 | -0.06 | -0.12 | 1.347 | 1.192 | 125.61 | 22.5 |
| 10.5 | -0.03 | 0.66 | 0.60 | 0.08 | 0.02 | 0.09 | 2.75 | 2.91 | 3.35 | -0.04 | -0.03 | -0.17 | 1.313 | 1.145 | 121.85 | 21.4 |
| 10.6 | 0.23 | 0.81 | 0.62 | 0.05 | 0.05 | 0.08 | 2.71 | 3.02 | 3.20 | 0.04 | -0.01 | -0.06 | 1.338 | 1.113 | 119.53 | 20.3 |
| 10.7 | 0.19 | 0.56 | 0.65 | -0.01 | 0.03 | 0.09 | 2.74 | 3.13 | 3.23 | -0.01 | 0.01 | -0.01 | 1.330 | 1.141 | 123.73 | 21.1 |
| 10.8 | 0.17 | 0.37 | 0.58 | -0.04 | 0.03 | 0.07 | 2.68 | 2.88 | 3.18 | -0.03 | 0.04 | -0.04 | 1.286 | 1.133 | 123.98 | 21.1 |
| 10.9 | 0.22 | 0.42 | 0.49 | 0.01 | -0.01 | 0.04 | 2.61 | 2.59 | 3.05 | 0.01 | 0.04 | 0.05 | 1.256 | 1.095 | 121.02 | 20.2 |
| 11.0 | 0.06 | 0.40 | 0.45 | -0.03 | 0.03 | 0.03 | 2.67 | 2.76 | 2.92 | -0.02 | -0.04 | -0.02 | 1.246 | 1.117 | 124.58 | 20.9 |
| 11.1 | -0.05 | 0.43 | 0.43 | 0.02 | 0.01 | 0.04 | 2.29 | 2.37 | 2.76 | -0.04 | 0.02 | -0.03 | 1.175 | 1.053 | 118.45 | 19.7 |
| 11.2 | 0.12 | 0.64 | 0.61 | 0.01 | 0.03 | 0.09 | 2.16 | 2.39 | 2.78 | -0.03 | 0.02 | 0.06 | 1.213 | 1.008 | 114.40 | 18.2 |
| 11.3 | 0.24 | 0.69 | 0.60 | 0.03 | -0.02 | -0.01 | 2.05 | 2.47 | 2.73 | -0.01 | 0.01 | 0.07 | 1.220 | 0.989 | 113.28 | 17.6 |
| 11.4 | 0.33 | 0.70 | 0.81 | 0.04 | -0.02 | -0.07 | 2.10 | 2.25 | 2.73 | 0.02 | 0.00 | 0.02 | 1.235 | 0.954 | 110.23 | 16.5 |
| 11.5 | 0.23 | 0.65 | 0.39 | -0.01 | 0.02 | -0.06 | 1.96 | 2.39 | 2.92 | -0.01 | -0.04 | -0.01 | 1.202 | 1.009 | 117.56 | 18.1 |
| 11.6 | 0.49 | 0.78 | 0.48 | 0.02 | 0.02 | 0.00 | 1.86 | 2.20 | 2.60 | 0.00 | 0.00 | -0.03 | 1.199 | 0.925 | 108.72 | 15.7 |
| 11.7 | 0.54 | 0.76 | 0.48 | 0.02 | 0.03 | -0.02 | 1.92 | 2.37 | 2.57 | 0.03 | -0.01 | 0.02 | 1.215 | 0.942 | 111.67 | 16.1 |
| 11.8 | 0.51 | 0.70 | 0.45 | 0.02 | 0.02 | 0.04 | 1.80 | 2.25 | 2.50 | -0.03 | 0.02 | 0.01 | 1.185 | 0.921 | 110.13 | 15.7 |
| 11.9 | 0.54 | 0.51 | 0.35 | 0.06 | 0.00 | -0.03 | 1.80 | 2.12 | 2.43 | 0.02 | 0.02 | 0.02 | 1.147 | 0.922 | 111.25 | 15.9 |
| 12.0 | 0.65 | 0.66 | 0.33 | 0.01 | 0.00 | -0.05 | 1.74 | 1.96 | 2.26 | 0.08 | 0.02 | -0.04 | 1.142 | 0.870 | 105.76 | 14.5 |
| 12.1 | 0.65 | 0.66 | 0.41 | -0.02 | -0.02 | -0.02 | 1.66 | 1.88 | 2.07 | 0.02 | 0.01 | -0.06 | 1.125 | 0.832 | 101.98 | 13.6 |
| 12.2 | 0.75 | 0.73 | 0.55 | -0.01 | 0.00 | 0.04 | 1.66 | 1.81 | 2.10 | 0.04 | -0.01 | -0.05 | 1.152 | 0.807 | 99.78 | 12.7 |
| 12.3 | 0.78 | 0.95 | 0.58 | -0.01 | 0.03 | 0.06 | 1.60 | 1.68 | 1.95 | 0.01 | 0.01 | -0.07 | 1.157 | 0.754 | 93.98 | 11.4 |
| 12.4 | 0.86 | 1.09 | 0.63 | -0.04 | -0.01 | 0.06 | 1.57 | 1.90 | 1.99 | 0.04 | 0.05 | 0.02 | 1.199 | 0.758 | 95.31 | 11.5 |
| 12.5 | 0.89 | 0.96 | 0.59 | -0.02 | -0.02 | 0.07 | 1.58 | 1.93 | 1.90 | -0.06 | -0.01 | 0.03 | 1.181 | 0.764 | 96.85 | 11.7 |
| 12.6 | 0.98 | 0.90 | 0.59 | 0.04 | -0.01 | 0.08 | 1.65 | 1.84 | 1.66 | 0.03 | -0.01 | 0.12 | 1.167 | 0.735 | 93.91 | 11.0 |
| 12.7 | 0.85 | 0.83 | 0.81 | -0.04 | 0.06 | -0.07 | 1.72 | 1.68 | 1.71 | -0.01 | 0.02 | 0.05 | 1.167 | 0.730 | 93.96 | 10.7 |
| 12.8 | 0.88 | 1.15 | 0.93 | 0.02 | -0.01 | -0.03 | 1.43 | 1.51 | 1.60 | -0.02 | 0.06 | 0.03 | 1.182 | 0.640 | 83.02 | 8.6 |
| 12.9 | 0.97 | 1.38 | 0.94 | 0.04 | 0.00 | -0.04 | 1.37 | 1.62 | 1.68 | 0.01 | 0.04 | 0.01 | 1.226 | 0.636 | 83.11 | 8.6 |
| 13.0 | 1.15 | 1.17 | 0.87 | 0.00 | -0.02 | -0.03 | 1.36 | 1.73 | 1.58 | 0.05 | 0.01 | 0.03 | 1.215 | 0.641 | 84.43 | 8.7 |
| 13.1 | 1.15 | 1.24 | 1.07 | -0.02 | -0.06 | 0.01 | 1.47 | 1.70 | 1.58 | 0.01 | 0.04 | -0.06 | 1.248 | 0.635 | 84.35 | 8.5 |
| 13.2 | 1.11 | 1.30 | 1.00 | -0.03 | -0.05 | -0.06 | 1.38 | 1.69 | 1.70 | 0.02 | -0.03 | 0.08 | 1.244 | 0.639 | 85.44 | 8.6 |
| 13.5 | 1.39 | 1.38 | 1.33 | 0.01 | 0.05 | -0.04 | 1.52 | 1.93 | 1.66 | 0.02 | -0.02 | 0.02 | 1.332 | 0.639 | 87.46 | 8.9 |
| 14.0 | 1.76 | 1.66 | 1.67 | -0.01 | 0.00 | -0.02 | 1.67 | 1.85 | 1.83 | 0.05 | 0.01 | -0.02 | 1.442 | 0.619 | 87.80 | 9.1 |
| 14.5 | 1.61 | 1.56 | 1.52 | -0.02 | -0.01 | 0.00 | 1.73 | 1.95 | 1.98 | -0.05 | 0.07 | 0.02 | 1.416 | 0.666 | 97.95 | 9.8 |
| 15.0 | 1.71 | 1.56 | 1.58 | 0.02 | -0.05 | 0.00 | 1.93 | 2.25 | 2.22 | 0.01 | -0.07 | 0.03 | 1.465 | 0.728 | 110.74 | 11.3 |
| 15.5 | 1.90 | 1.63 | 1.47 | 0.00 | -0.02 | 0.09 | 2.22 | 2.47 | 2.44 | -0.01 | -0.03 | 0.03 | 1.511 | 0.787 | 123.57 | 12.8 |
| 16.0 | 1.67 | 1.15 | 1.10 | -0.03 | 0.06 | 0.16 | 2.56 | 2.64 | 2.56 | -0.04 | 0.06 | 0.05 | 1.450 | 0.892 | 144.64 | 14.8 |
| 16.5 | 1.39 | 1.12 | 1.28 | -0.04 | -0.01 | -0.02 | 2.50 | 2.46 | 2.63 | -0.02 | 0.02 | 0.05 | 1.430 | 0.884 | 147.81 | 14.5 |
| 17.0 | 1.37 | 1.14 | 0.74 | 0.08 | -0.07 | -0.04 | 2.96 | 2.81 | 2.70 | 0.08 | -0.05 | 0.03 | 1.434 | 0.985 | 169.78 | 17.0 |
| 17.5 | 0.79 | 0.57 | 0.49 | -0.06 | 0.03 | 0.04 | 3.02 | 2.83 | 2.73 | -0.06 | 0.02 | -0.13 | 1.331 | 1.075 | 190.60 | 19.2 |
| 18.0 | 0.35 | 0.28 | 0.21 | -0.11 | 0.01 | 0.09 | 2.99 | 2.54 | 2.60 | 0.00 | -0.06 | 0.11 | 1.226 | 1.105 | 201.66 | 20.6 |
| 18.5 | 0.05 | 0.12 | -0.03 | -0.05 | -0.04 | 0.01 | 2.52 | 2.34 | 2.45 | 0.04 | -0.03 | 0.10 | 1.115 | 1.092 | 204.79 | 21.3 |
| 19.0 | -0.03 | -0.08 | -0.12 | 0.04 | 0.05 | -0.01 | 2.43 | 2.23 | 2.39 | -0.02 | 0.04 | 0.01 | 1.067 | 1.101 | 212.08 | 22.2 |

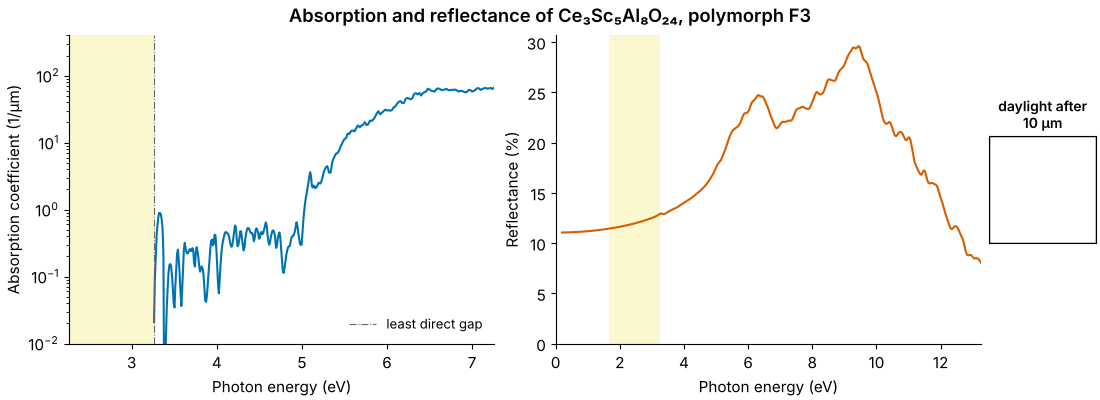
The absorption coefficient of the mean permittivity (left), and the reflectance face on as a mean over polarisations, smoothed by 0.05 eV (middle), moved up by 0.04 eV to HSE06's gap. Yellow marks the visible range. The square is the colour of daylight after 10 µm of the crystal, with no loss to reflection.

Daylight that has passed 10 µm of the crystal has the CIELAB coordinates L* 100, a* 0, b* 0, which is colourless. With no shift it has L* 100, a* 0, b* 0, which is colourless. Daylight and the eye are the CIE's standards, D65 and the observer of 1931. Excitons, which are left out, absorb below the gap, and so could colour it.

These are the most prominent peaks of the mean ε₂ between bands below 13 eV, after smoothing by 0.1 eV. The shares are those of the transitions within 0.25 eV of each, by the shells on which they start and end.

| Energy (eV) | ε₂ | Largest shares |
| --- | --- | --- |
| 6.52 | 4.59 | O p → Sc d 72% |
| 9.02 | 5.71 | O p → Sc d 31%, O p → Ce f 23% and O p → Ce d 22% |

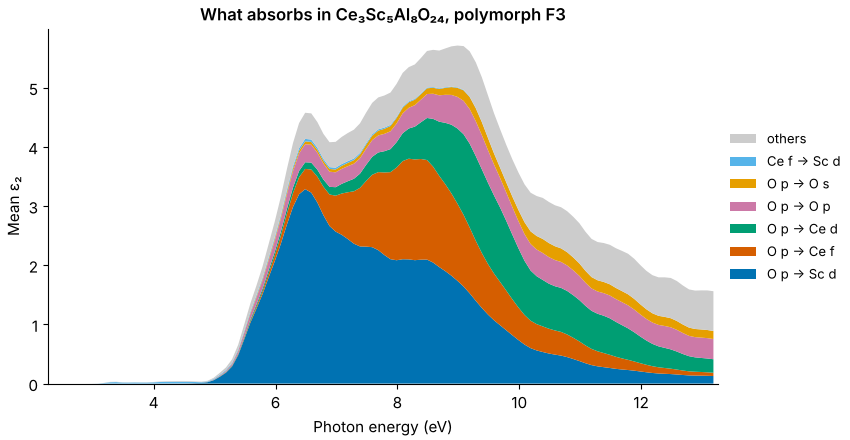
The mean ε₂, moved up by 0.04 eV to HSE06's gap, smoothed by 0.1 eV and split by the shells on which its transitions start and end. The shares are those at the coarser mesh's points, by the states' weights in the atoms' spheres.

#### Energy loss and films

A fast electron loses energy in proportion to −Im(1/ε), which peaks at a plasmon, where ε₁ passes through zero. A peak at which ε₁ stays far from zero comes from transitions between bands, and the main plasmon can lie above the range shown. Local fields, which are left out, move such peaks, and transitions above 30 eV count here only by their static part.

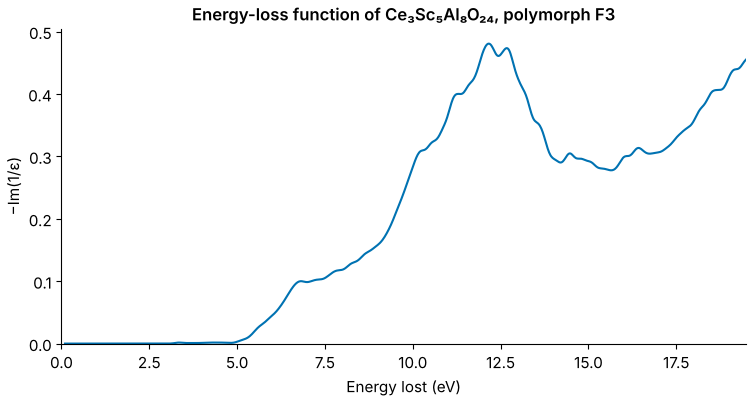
The loss function of the mean permittivity, as fast electrons would see it at small angles, moved up by 0.04 eV to HSE06's gap, smoothed by 0.1 eV.

| Peak (eV) | −Im(1/ε) | ε₁ there | ε₂ there |
| --- | --- | --- | --- |
| 12.16 | 0.48 | 0.67 | 1.81 |

A free-standing film of thickness d passes the share |(1 − r²) e^(iδ) / (1 − r² e^(2iδ))|² of the light, with r = (√ε − 1)/(√ε + 1) and δ = 2π √ε d/λ. The table gives it in %, for the mean permittivity.

| Wavelength (nm) | 50 nm | 200 nm | 1000 nm |
| --- | --- | --- | --- |
| 193 | 3.8 | 0.0 | 0.0 |
| 248 | 97.7 | 88.6 | 44.5 |
| 355 | 61.4 | 60.9 | 94.4 |
| 405 | 60.4 | 96.7 | 64.7 |
| 486 | 63.0 | 70.8 | 61.7 |
| 589 | 68.0 | 65.6 | 96.8 |
| 656 | 71.3 | 78.6 | 84.3 |
| 1064 | 84.9 | 78.4 | 80.6 |
| 1550 | 91.9 | 64.0 | 65.5 |
| 2500 | 96.7 | 71.5 | 66.3 |

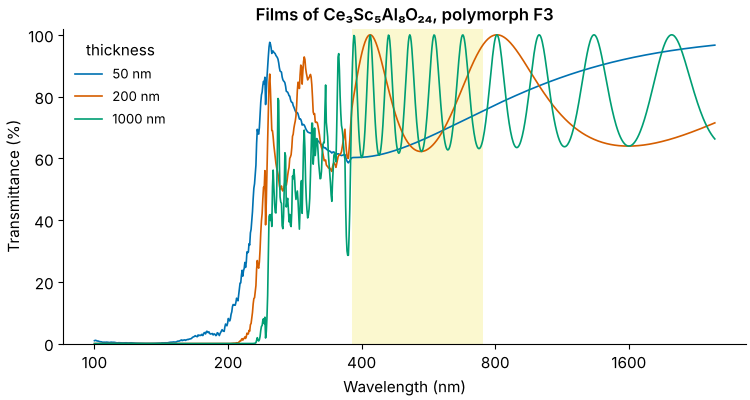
The transmittance of free-standing films of fine grains, with their interference fringes, moved up by 0.04 eV to HSE06's gap. Yellow marks the visible range.

#### Refractive index

Under the gap the principal indices are the roots of the tensor's eigenvalues, and the birefringence is the greatest less the least. The lattice's part, which lowers the index in the infrared, is left out.

| Wavelength (nm) | Least | Middle | Greatest | Mean | Birefringence |
| --- | --- | --- | --- | --- | --- |
| 405 | 2.089 | 2.098 | 2.110 | 2.099 | 0.021 |
| 486 | 2.052 | 2.062 | 2.073 | 2.062 | 0.021 |
| 589 | 2.029 | 2.039 | 2.049 | 2.039 | 0.020 |
| 656 | 2.020 | 2.030 | 2.040 | 2.030 | 0.020 |
| 1064 | 1.999 | 2.008 | 2.018 | 2.008 | 0.019 |
| 1550 | 1.992 | 2.002 | 2.011 | 2.001 | 0.019 |
| 2500 | 1.988 | 1.998 | 2.007 | 1.998 | 0.019 |
| 5000 | 1.987 | 1.996 | 2.005 | 1.996 | 0.019 |

The Abbe number is (n₅₈₉ − 1)/(n₄₈₆ − n₆₅₆) = 1.0391/0.03218 = 32. Infrared phonons and excitons, which are missing, would both lower it.

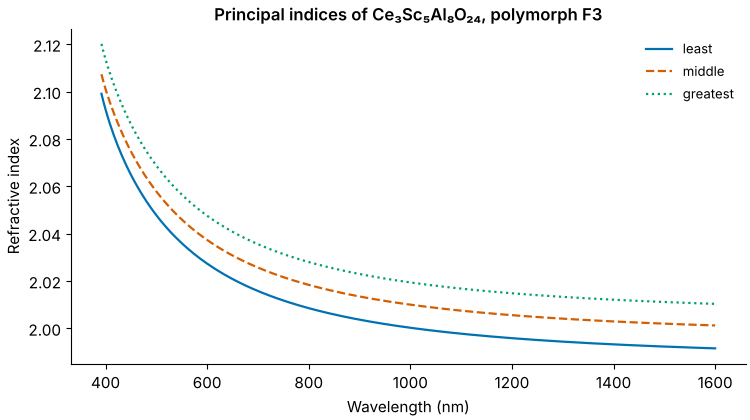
The three principal refractive indices where the crystal doesn't absorb by direct transitions, moved up by 0.04 eV to HSE06's gap. The lattice's part is left out.

Up to 2.45 eV the mean permittivity fits Sellmeier's form n² = 2.1325 + 1.8495 λ²/(λ² − 0.03016), with λ in µm, and misses by 3.7e-05 as a root mean square. From it come the group index, n − λ dn/dλ, and the dispersion of the group velocity, λ³/(2πc²) d²n/dλ². The lattice's part, which turns the dispersion negative in the infrared, is left out.

| Wavelength (nm) | Index | Group index | Dispersion (fs²/mm) |
| --- | --- | --- | --- |
| 589 | 2.039 | 2.134 | 329 |
| 656 | 2.030 | 2.104 | 280 |
| 1064 | 2.008 | 2.034 | 151 |
| 1550 | 2.001 | 2.013 | 99 |
| 2500 | 1.998 | 2.002 | 60 |

#### As a solar absorber

A film of thickness d with a mirror behind it absorbs the share 1 − exp(−2αd) of each energy in the standard spectrum AM1.5G (ASTM G173, 1000 W/m²), which gives its short-circuit current J. Its dark current is taken as the emission of a perfect absorber with its gap of 3.2628 eV, without spin–orbit coupling, at 300 K: J₀ = 2πq (kT)³ (x² + 2x + 2) exp(−x)/(h³c²) = 6.82e-49 mA/cm², with q the electron's charge and x the gap over kT. So a weak edge lowers the current, and isn't allowed to raise the open-circuit voltage, V = kT ln(J/J₀ + 1)/q. The efficiency is the greatest power on the diode's curve, J × V × the fill factor, over the sunlight's. All the sunlight above the gap would give 0.9 mA/cm² and 2.5%, which is Shockley and Queisser's limit. Defects, reflection and transport are left out.

| Thickness (nm) | J (mA/cm²) | Share of the light above the gap (%) | V (V) | Fill factor | Efficiency (%) |
| --- | --- | --- | --- | --- | --- |
| 50 | 0.02 | 2 | 2.769 | 0.947 | 0.1 |
| 100 | 0.04 | 5 | 2.786 | 0.948 | 0.1 |
| 200 | 0.08 | 9 | 2.803 | 0.948 | 0.2 |
| 500 | 0.18 | 20 | 2.823 | 0.948 | 0.5 |
| 1000 | 0.31 | 33 | 2.837 | 0.948 | 0.8 |
| 2000 | 0.46 | 50 | 2.847 | 0.949 | 1.2 |
| 5000 | 0.66 | 72 | 2.856 | 0.949 | 1.8 |

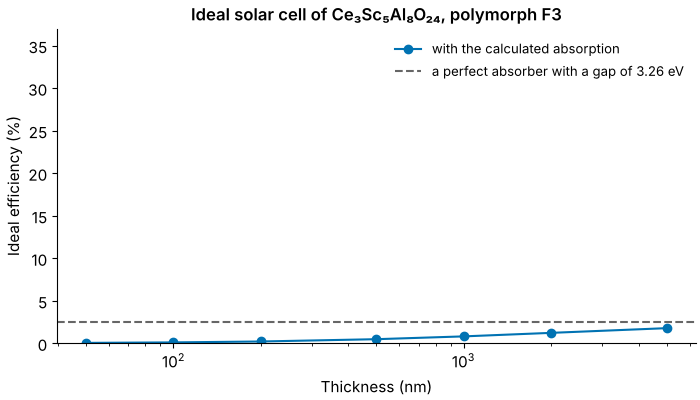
An ideal solar cell's efficiency against the film's thickness, with two passes of the light and a perfect absorber's dark current.

#### Error bars

Each value was found again from the coarser mesh's spectrum, and with the gap raised by its own error bar. Its error bar is the root of the sum of the two changes' squares. That covers the sampling of the Brillouin zone alone. The last column has each value with r²SCAN+rVV10+U's own gap. Neither covers excitons, local fields or the lattice's motion.

|  | Finer mesh | Coarser mesh | Gap raised by its error bar | ± | With no shift |
| --- | --- | --- | --- | --- | --- |
| Mean electronic permittivity after the shift | 3.982 | 3.980 | 3.974 | 0.008 | 3.993 |
| Least principal permittivity | 3.944 | 3.946 | 3.936 | 0.008 | 3.956 |
| Greatest principal permittivity | 4.019 | 4.019 | 4.010 | 0.008 | 4.030 |
| Mean index at 589 nm | 2.0391 | 2.0387 | 2.0366 | 0.0025 | 2.0425 |
| Birefringence at 589 nm without local fields | 0.0203 | 0.0200 | 0.0202 | 0.0003 | 0.0204 |
| Abbe number | 32.3 | 32.3 | 32.6 | 0.3 | 31.9 |
| Energy at which absorption first reaches 1 per µm (eV) | 5.029 | 5.004 | 5.055 | 0.036 | 4.992 |
| Absorption 0.5 eV above the least direct gap (1/µm) | 0.28 | 0.14 | 0.26 | 0.14 | 0.28 |
| Absorption 1 eV above the least direct gap (1/µm) | 0.34 | 0.21 | 0.38 | 0.13 | 0.35 |
| Ideal solar efficiency of a 500 nm film (%) | 0.49 | 0.49 | 0.48 | 0.01 | 0.52 |
| Ideal solar efficiency of a 2 µm film (%) | 1.24 | 1.30 | 1.19 | 0.08 | 1.30 |
| Solar limit of a perfect absorber with the same gap (%) | 2.49 | 2.49 | 2.32 | 0.17 | 2.68 |
| Reflectance at 589 nm (%) | 11.69 | 11.68 | 11.65 | 0.04 | 11.74 |

The error bar of HSE06's gaps is the 0.0270 eV between its two meshes, and covers the mesh alone.

#### Limits

The filling of the f shell comes from one start, and other fillings weren't searched here.

The shift rests on HSE06. Another hybrid can give another gap, which the error bars don't cover.

Local fields differ between the axes, so they can change the birefringence by far more than its error bar here. A self-consistent response to a field includes them, and this spectrum doesn't.

Transitions within an open shell (d–d or f–f), which are weak but can set a crystal's colour, aren't described by independent electrons. Nor are the multiplets and the pull of a hole left in such a shell, so an edge that starts on one is rough.



Not in the ±: the run with spin–orbit coupling ended with another net spin moment than the run without it (2.9 μB against 1.0), so the gap's change includes a change of the spins, and is unreliable.

Further known sources of error: the limited number of empty bands.

## Carrier masses of Ce3Sc5Al8O24 (F3)

The bands are VASP's, in r²SCAN, with a Hubbard U where the polymorph has one.

The values are those of state F3-2, which stands for the polymorph. The share of F3-2 includes that of F3-1, which relaxed to nearly the same energy, volume and gap.

### The bands

The cell, in Å, is the one relaxed in r²SCAN+rVV10, with 40 atoms. Tensors below are in its Cartesian frame, directions in square brackets are the nearest short multiples of its vectors, within 8°, and k-points are fractions of its reciprocal vectors.

```
    7.2562    -0.0016     0.0034
   -0.0037     7.3940     0.0014
   -0.0016    -0.0080     7.4264
```

The density was found in r²SCAN+U without spin–orbit coupling, in VASP, with plane waves to 500 eV on a 4×4×4 mesh. rVV10, which serves the forces, is left out. U − J is 4.3 eV on Ce f, as fixed by matching HSE06's gap in this compound. The moments were started opposed, as in the lowest of the calculated orders, and the cell ended with 1.0 μB. That state is kept at every temperature. That parts the two spins' edges by 639 meV for holes and 22 meV for electrons. Once heat disorders the moments both spins would count alike, which can double a band's effective density of states and add up to (k/e) ln 2 to the size of its Seebeck coefficient.

VASP printed these iterations, with the energy, its change and the residuals:

```
       N       E                     dE             d eps       ncg     rms          rms(c)
DAV:   1     0.437011338502E+04    0.43701E+04   -0.10785E+05 25960   0.174E+03
DAV:   2     0.578444126481E+03   -0.37917E+04   -0.35038E+04 35700   0.808E+02
DAV:   3    -0.450981062496E+03   -0.10294E+04   -0.90828E+03 45500   0.410E+02
DAV:   4    -0.631686320710E+03   -0.18071E+03   -0.17697E+03 50020   0.211E+02
DAV:   5    -0.647213322717E+03   -0.15527E+02   -0.14937E+02 48130   0.661E+01
DAV:   6    -0.649102311958E+03   -0.18890E+01   -0.18028E+01 50350   0.203E+01    0.622E+01
DAV:   7    -0.512993417836E+03    0.13611E+03   -0.37386E+01 44170   0.328E+01    0.483E+01
DAV:   8    -0.505288934557E+03    0.77045E+01   -0.95432E+01 41960   0.275E+01    0.589E+01
DAV:   9    -0.503026560702E+03    0.22624E+01   -0.53216E+01 43970   0.225E+01    0.627E+01
DAV:  10    -0.498556486956E+03    0.44701E+01   -0.15625E+01 44020   0.179E+01    0.551E+01
DAV:  11    -0.499475128511E+03   -0.91864E+00   -0.33568E+00 46000   0.839E+00    0.456E+01
DAV:  12    -0.498168386696E+03    0.13067E+01   -0.25981E+00 44570   0.941E+00    0.265E+01
DAV:  13    -0.495313156670E+03    0.28552E+01   -0.46534E+00 41590   0.101E+01    0.153E+01
DAV:  14    -0.495949230430E+03   -0.63607E+00   -0.18271E+00 46185   0.598E+00    0.217E+01
DAV:  15    -0.496377687045E+03   -0.42846E+00   -0.15732E-01 49210   0.198E+00    0.218E+01
DAV:  16    -0.495783664322E+03    0.59402E+00   -0.41122E-02 46700   0.131E+00    0.216E+01
DAV:  17    -0.498962332999E+03   -0.31787E+01   -0.31517E-01 42080   0.337E+00    0.261E+01
DAV:  18    -0.499881159447E+03   -0.91883E+00   -0.30473E-01 46970   0.227E+00    0.323E+01
DAV:  19    -0.499951565273E+03   -0.70406E-01   -0.60967E-02 45320   0.108E+00    0.322E+01
DAV:  20    -0.499960460148E+03   -0.88949E-02   -0.76798E-03 46640   0.386E-01    0.320E+01
DAV:  21    -0.499990123488E+03   -0.29663E-01   -0.12389E-03 35440   0.145E-01    0.326E+01
DAV:  22    -0.500131296325E+03   -0.14117E+00   -0.54906E-02 44350   0.780E-01    0.369E+01
DAV:  23    -0.500243605220E+03   -0.11231E+00   -0.60112E-02 44380   0.703E-01    0.410E+01
DAV:  24    -0.500312973159E+03   -0.69368E-01   -0.83177E-02 46240   0.868E-01    0.492E+01
DAV:  25    -0.500329116435E+03   -0.16143E-01   -0.12630E-02 45540   0.396E-01    0.516E+01
DAV:  26    -0.500318510585E+03    0.10606E-01   -0.30502E-03 37620   0.275E-01    0.499E+01
DAV:  27    -0.500261635860E+03    0.56875E-01   -0.55230E-02 39320   0.114E+00    0.414E+01
DAV:  28    -0.500180731265E+03    0.80905E-01   -0.12718E-01 42960   0.153E+00    0.298E+01
DAV:  29    -0.500143080992E+03    0.37650E-01   -0.94108E-02 42660   0.134E+00    0.210E+01
DAV:  30    -0.500120067228E+03    0.23014E-01   -0.72678E-02 47050   0.107E+00    0.132E+01
DAV:  31    -0.500099181575E+03    0.20886E-01   -0.51524E-02 46250   0.812E-01    0.640E+00
DAV:  32    -0.500101549909E+03   -0.23683E-02   -0.19572E-02 45780   0.484E-01    0.633E+00
DAV:  33    -0.500101990484E+03   -0.44057E-03   -0.38013E-03 44470   0.230E-01    0.681E+00
DAV:  34    -0.500103479778E+03   -0.14893E-02   -0.11628E-03 37910   0.144E-01    0.699E+00
DAV:  35    -0.500101575557E+03    0.19042E-02   -0.19880E-02 43620   0.628E-01    0.573E+00
DAV:  36    -0.500100394929E+03    0.11806E-02   -0.22670E-02 43520   0.585E-01    0.317E+00
DAV:  37    -0.500101275030E+03   -0.88010E-03   -0.59008E-03 45010   0.258E-01    0.250E+00
DAV:  38    -0.500102108773E+03   -0.83374E-03   -0.89710E-04 32930   0.139E-01    0.232E+00
DAV:  39    -0.500104371881E+03   -0.22631E-02   -0.15643E-02 43970   0.523E-01    0.115E+00
DAV:  40    -0.500106988643E+03   -0.26168E-02   -0.83829E-03 43650   0.265E-01    0.116E+00
DAV:  41    -0.500108449249E+03   -0.14606E-02   -0.17330E-03 34960   0.164E-01    0.672E-01
DAV:  42    -0.500109724133E+03   -0.12749E-02   -0.28278E-03 39680   0.176E-01    0.898E-01
DAV:  43    -0.500109935712E+03   -0.21158E-03   -0.14822E-03 36100   0.135E-01    0.136E+00
DAV:  44    -0.500109899570E+03    0.36142E-04   -0.22163E-04 25980   0.939E-02    0.929E-01
DAV:  45    -0.500109870189E+03    0.29381E-04   -0.20898E-04 26220   0.832E-02    0.581E-01
DAV:  46    -0.500109963982E+03   -0.93793E-04   -0.11069E-03 38400   0.131E-01    0.157E-01
DAV:  47    -0.500110194533E+03   -0.23055E-03   -0.51226E-04 32950   0.901E-02    0.149E-01
DAV:  48    -0.500110456656E+03   -0.26212E-03   -0.45089E-04 24120   0.709E-02    0.301E-01
DAV:  49    -0.500110655533E+03   -0.19888E-03   -0.36336E-04 25630   0.749E-02    0.198E-01
DAV:  50    -0.500110744681E+03   -0.89148E-04   -0.21385E-04 21360   0.545E-02    0.253E-01
DAV:  51    -0.500110922820E+03   -0.17814E-03   -0.23106E-04 19210   0.586E-02    0.316E-01
DAV:  52    -0.500111115150E+03   -0.19233E-03   -0.23045E-04 21780   0.657E-02    0.408E-01
DAV:  53    -0.500111213429E+03   -0.98279E-04   -0.25082E-04 19660   0.517E-02    0.393E-01
DAV:  54    -0.500111197639E+03    0.15790E-04   -0.42550E-05 18870   0.457E-02    0.399E-01
DAV:  55    -0.500111187500E+03    0.10138E-04   -0.17614E-05 18640   0.307E-02    0.413E-01
DAV:  56    -0.500111261966E+03   -0.74465E-04   -0.41357E-05 18660   0.352E-02    0.397E-01
DAV:  57    -0.500111568127E+03   -0.30616E-03   -0.98171E-04 25450   0.105E-01    0.123E-01
DAV:  58    -0.500111624758E+03   -0.56631E-04   -0.18131E-04 25510   0.508E-02    0.100E-01
DAV:  59    -0.500111667539E+03   -0.42781E-04   -0.27742E-05 18490   0.432E-02    0.985E-02
DAV:  60    -0.500111814601E+03   -0.14706E-03   -0.15313E-04 18710   0.451E-02    0.100E-01
DAV:  61    -0.500111905744E+03   -0.91143E-04   -0.72162E-05 18160   0.422E-02    0.989E-02
DAV:  62    -0.500112057632E+03   -0.15189E-03   -0.18808E-04 20010   0.498E-02    0.884E-02
DAV:  63    -0.500112225130E+03   -0.16750E-03   -0.27145E-04 20570   0.536E-02    0.774E-02
DAV:  64    -0.500112394999E+03   -0.16987E-03   -0.28745E-04 19310   0.546E-02    0.745E-02
DAV:  65    -0.500112595234E+03   -0.20024E-03   -0.30372E-04 22330   0.626E-02    0.727E-02
DAV:  66    -0.500112563732E+03    0.31501E-04   -0.60307E-05 19150   0.486E-02    0.756E-02
DAV:  67    -0.500112556785E+03    0.69474E-05   -0.25980E-05 16640   0.292E-02
   1 F= -.50011256E+03 E0= -.50011256E+03  d E =-.444663E-22  mag=    -1.0001
```

Transport needs the bands' slopes within a few kT of each edge, which a uniform mesh smooths over where a valley is narrow. So the levels were found on a 6×6×6 mesh. No band bends sharply enough near an edge to need a finer spacing there. The mesh has 112 distinct k-points. 3 valence and 34 conduction levels come within 1.2 eV of the edges, and BoltzTraP2 fitted each by a Fourier series that reaches 82 Å in real space. The density, the levels and the fit took 3987 s on 60 CPUs (AMD EPYC).

These are the levels in eV that VASP returned at those k-points, beginning with the nearest to either edge. V1 is the highest valence level and C1 the lowest conduction level.

| k | V3 | V2 | V1 | C1 | C2 | C3 |
| --- | --- | --- | --- | --- | --- | --- |
| (0, 0.5, 0.5) | 7.7251 | 7.8795 | 8.5209 | 11.7811 | 11.8036 | 11.9123 |
| (0, 0.5, 0) | 7.7293 | 7.8799 | 8.5216 | 11.8135 | 11.8242 | 11.9287 |
| (0, 0.5, 0.167) | 7.7284 | 7.8799 | 8.5214 | 11.8063 | 11.8196 | 11.9254 |
| (0, 0.5, 0.333) | 7.7263 | 7.8797 | 8.5210 | 11.7901 | 11.8093 | 11.9169 |
| (0, 0.333, 0.5) | 7.7255 | 7.8799 | 8.5195 | 11.8021 | 11.8237 | 11.9395 |
| (0, 0.333, −0.333) | 7.7260 | 7.8796 | 8.5195 | 11.7980 | 11.8173 | 11.9339 |
| (0, 0.333, −0.167) | 7.7270 | 7.8789 | 8.5194 | 11.8038 | 11.8185 | 11.9280 |
| (0, 0.333, 0) | 7.7275 | 7.8784 | 8.5193 | 11.8113 | 11.8238 | 11.9298 |
| (0, 0.333, 0.333) | 7.7261 | 7.8796 | 8.5192 | 11.8095 | 11.8283 | 11.9411 |
| (0, 0.333, 0.167) | 7.7271 | 7.8789 | 8.5191 | 11.8131 | 11.8275 | 11.9373 |
| (0.167, 0.5, −0.167) | 7.7277 | 7.8797 | 8.5176 | 11.8203 | 11.8332 | 11.9380 |
| (0.167, 0.5, 0) | 7.7294 | 7.8805 | 8.5175 | 11.8354 | 11.8456 | 11.9392 |
| (0.167, 0.5, −0.333) | 7.7244 | 7.8783 | 8.5175 | 11.8011 | 11.8197 | 11.9288 |
| (0.167, 0.5, 0.167) | 7.7276 | 7.8796 | 8.5173 | 11.8336 | 11.8465 | 11.9358 |
| (0.167, 0.5, 0.5) | 7.7227 | 7.8775 | 8.5173 | 11.7960 | 11.8182 | 11.9222 |
| (0.167, 0.5, 0.333) | 7.7243 | 7.8781 | 8.5172 | 11.8134 | 11.8328 | 11.9264 |
| (0, 0.167, 0.5) | 7.7263 | 7.8808 | 8.5166 | 11.8202 | 11.8400 | 11.9855 |
| (0, 0.167, −0.333) | 7.7256 | 7.8795 | 8.5161 | 11.8092 | 11.8286 | 11.9720 |
| (0.167, 0.333, 0.5) | 7.7238 | 7.8781 | 8.5161 | 11.8188 | 11.8402 | 11.9504 |
| (0.167, 0.333, −0.333) | 7.7248 | 7.8784 | 8.5161 | 11.8126 | 11.8310 | 11.9482 |
| (0, 0.167, 0.333) | 7.7258 | 7.8795 | 8.5159 | 11.8227 | 11.8420 | 11.9851 |
| (0.167, 0.333, −0.167) | 7.7271 | 7.8790 | 8.5157 | 11.8189 | 11.8327 | 11.9399 |
| (0.167, −0.333, 0.5) | 7.7235 | 7.8784 | 8.5157 | 11.8139 | 11.8345 | 11.9494 |
| (0.167, −0.333, −0.333) | 7.7246 | 7.8786 | 8.5156 | 11.8195 | 11.8376 | 11.9509 |
| (0.167, 0.333, 0.333) | 7.7248 | 7.8783 | 8.5154 | 11.8305 | 11.8495 | 11.9465 |
| (0.167, −0.333, 0.333) | 7.7245 | 7.8785 | 8.5154 | 11.8165 | 11.8351 | 11.9451 |
| (0.167, −0.333, −0.167) | 7.7269 | 7.8792 | 8.5153 | 11.8267 | 11.8407 | 11.9472 |
| (0, 0, 0.5) | 7.7267 | 7.8812 | 8.5152 | 11.8167 | 11.8356 | 12.0071 |
| (0, 0.167, −0.167) | 7.7244 | 7.8768 | 8.5151 | 11.7992 | 11.8168 | 11.9482 |
| (0.167, 0.333, 0) | 7.7282 | 7.8793 | 8.5151 | 11.8300 | 11.8420 | 11.9360 |
| (0.167, −0.333, 0) | 7.7280 | 7.8795 | 8.5150 | 11.8290 | 11.8409 | 11.9402 |
| (0.167, −0.333, 0.167) | 7.7267 | 7.8791 | 8.5150 | 11.8247 | 11.8387 | 11.9408 |
| (0.167, 0.333, 0.167) | 7.7269 | 7.8789 | 8.5149 | 11.8354 | 11.8496 | 11.9411 |
| (0, 0.167, 0.167) | 7.7245 | 7.8768 | 8.5148 | 11.8144 | 11.8324 | 11.9604 |
| (0, 0.167, 0) | 7.7238 | 7.8754 | 8.5145 | 11.8015 | 11.8185 | 11.9387 |
| (0, 0, 0.333) | 7.7255 | 7.8794 | 8.5143 | 11.8138 | 11.8331 | 11.9989 |
| (0.167, 0.167, 0.5) | 7.7261 | 7.8798 | 8.5131 | 11.8390 | 11.8576 | 11.9842 |
| (0.167, 0.167, −0.333) | 7.7259 | 7.8791 | 8.5128 | 11.8327 | 11.8513 | 11.9784 |
| (0, 0, 0.167) | 7.7231 | 7.8757 | 8.5127 | 11.8023 | 11.8218 | 11.9704 |
| (0.167, −0.167, 0.5) | 7.7258 | 7.8800 | 8.5127 | 11.8339 | 11.8521 | 11.9956 |
| (0.167, −0.167, −0.333) | 7.7257 | 7.8794 | 8.5123 | 11.8411 | 11.8597 | 11.9920 |
| (0, 0, 0) | 7.7218 | 7.8738 | 8.5121 | 11.7935 | 11.8126 | 11.9496 |
| (0.167, 0.167, 0.333) | 7.7259 | 7.8791 | 8.5117 | 11.8350 | 11.8527 | 11.9818 |
| (0.167, −0.167, 0.333) | 7.7256 | 7.8793 | 8.5117 | 11.8200 | 11.8372 | 11.9837 |
| (0.167, 0, 0.5) | 7.7272 | 7.8808 | 8.5113 | 11.8347 | 11.8519 | 12.0058 |
| (0.167, 0.167, −0.167) | 7.7257 | 7.8778 | 8.5113 | 11.8185 | 11.8348 | 11.9521 |
| (0.167, −0.167, −0.167) | 7.7256 | 7.8780 | 8.5109 | 11.8302 | 11.8471 | 11.9639 |
| (0.167, 0, −0.333) | 7.7265 | 7.8797 | 8.5108 | 11.8413 | 11.8600 | 11.9929 |
| (0.333, 0.5, 0.5) | 7.7186 | 7.8747 | 8.5106 | 11.8257 | 11.8470 | 11.9435 |
| (0.333, 0.5, −0.333) | 7.7210 | 7.8761 | 8.5105 | 11.8339 | 11.8518 | 11.9517 |
| (0.167, −0.167, 0.167) | 7.7254 | 7.8780 | 8.5103 | 11.8088 | 11.8246 | 11.9582 |
| (0.167, 0.167, 0.167) | 7.7257 | 7.8778 | 8.5102 | 11.8248 | 11.8416 | 11.9573 |
| (0.167, 0.167, 0) | 7.7256 | 7.8771 | 8.5101 | 11.8150 | 11.8305 | 11.9366 |
| (0.333, 0.5, 0.333) | 7.7209 | 7.8759 | 8.5101 | 11.8489 | 11.8675 | 11.9490 |
| (0.167, −0.167, 0) | 7.7254 | 7.8773 | 8.5100 | 11.8121 | 11.8276 | 11.9443 |
| (0.333, 0.5, −0.167) | 7.7263 | 7.8795 | 8.5100 | 11.8611 | 11.8731 | 11.9605 |
| (0.167, 0, 0.333) | 7.7265 | 7.8798 | 8.5098 | 11.8218 | 11.8387 | 12.0079 |
| (0.333, 0.5, 0) | 7.7292 | 7.8816 | 8.5095 | 11.8834 | 11.8923 | 11.9599 |
| (0.333, 0.5, 0.167) | 7.7262 | 7.8794 | 8.5095 | 11.8800 | 11.8921 | 11.9557 |
| (0.333, 0.333, 0.5) | 7.7207 | 7.8757 | 8.5092 | 11.8477 | 11.8674 | 11.9731 |
| (0.167, 0, −0.167) | 7.7250 | 7.8774 | 8.5089 | 11.8227 | 11.8407 | 11.9673 |
| (0.333, 0.333, −0.333) | 7.7226 | 7.8768 | 8.5089 | 11.8445 | 11.8611 | 11.9708 |
| (0.333, −0.333, 0.5) | 7.7205 | 7.8759 | 8.5088 | 11.8418 | 11.8608 | 11.9717 |
| (0.333, −0.333, −0.333) | 7.7223 | 7.8770 | 8.5085 | 11.8500 | 11.8674 | 11.9726 |
| (0.333, 0.333, 0.333) | 7.7225 | 7.8766 | 8.5082 | 11.8623 | 11.8804 | 11.9630 |
| (0.333, −0.333, 0.333) | 7.7224 | 7.8769 | 8.5080 | 11.8490 | 11.8656 | 11.9696 |
| (0.167, 0, 0.167) | 7.7250 | 7.8774 | 8.5079 | 11.8075 | 11.8246 | 11.9720 |
| (0.333, 0.333, −0.167) | 7.7269 | 7.8796 | 8.5078 | 11.8525 | 11.8644 | 11.9555 |
| (0.167, 0, 0) | 7.7242 | 7.8761 | 8.5075 | 11.8034 | 11.8203 | 11.9458 |
| (0.333, −0.333, −0.167) | 7.7266 | 7.8797 | 8.5074 | 11.8627 | 11.8759 | 11.9654 |
| (0.5, 0.5, 0.5) | 7.7169 | 7.8739 | 8.5074 | 11.8410 | 11.8617 | 11.9543 |
| (0.333, 0.333, 0.167) | 7.7267 | 7.8794 | 8.5071 | 11.8721 | 11.8856 | 11.9481 |
| (0.333, −0.333, 0.167) | 7.7266 | 7.8797 | 8.5070 | 11.8608 | 11.8726 | 11.9626 |
| (0.333, 0.333, 0) | 7.7292 | 7.8812 | 8.5069 | 11.8655 | 11.8758 | 11.9428 |
| (0.5, 0.5, 0.333) | 7.7196 | 7.8753 | 8.5069 | 11.8581 | 11.8757 | 11.9624 |
| (0.333, −0.333, 0) | 7.7290 | 7.8814 | 8.5067 | 11.8660 | 11.8760 | 11.9564 |
| (0.5, 0.5, 0.167) | 7.7256 | 7.8794 | 8.5060 | 11.8926 | 11.9038 | 11.9723 |
| (0.333, 0.167, 0.5) | 7.7254 | 7.8782 | 8.5059 | 11.8710 | 11.8869 | 11.9879 |
| (0.5, 0.333, 0.5) | 7.7193 | 7.8750 | 8.5057 | 11.8587 | 11.8772 | 11.9837 |
| (0.333, −0.167, 0.5) | 7.7251 | 7.8784 | 8.5055 | 11.8646 | 11.8803 | 12.0075 |
| (0.5, 0.5, 0) | 7.7289 | 7.8821 | 8.5055 | 11.9102 | 11.9178 | 11.9731 |
| (0.333, 0.167, −0.333) | 7.7262 | 7.8789 | 8.5052 | 11.8655 | 11.8814 | 11.9915 |
| (0.5, 0.333, −0.333) | 7.7217 | 7.8764 | 8.5050 | 11.8622 | 11.8777 | 11.9799 |
| (0.5, 0.333, 0.333) | 7.7215 | 7.8763 | 8.5049 | 11.8713 | 11.8883 | 11.9820 |
| (0.333, −0.167, −0.333) | 7.7260 | 7.8790 | 8.5048 | 11.8724 | 11.8890 | 12.0073 |
| (0.333, 0.167, 0.333) | 7.7261 | 7.8788 | 8.5043 | 11.8635 | 11.8790 | 11.9834 |
| (0.333, 0, 0.5) | 7.7280 | 7.8798 | 8.5041 | 11.8696 | 11.8836 | 11.9967 |
| (0.333, −0.167, 0.333) | 7.7259 | 7.8791 | 8.5041 | 11.8509 | 11.8655 | 11.9993 |
| (0.5, 0.333, −0.167) | 7.7268 | 7.8801 | 8.5035 | 11.8731 | 11.8837 | 11.9638 |
| (0.5, 0.333, 0.167) | 7.7266 | 7.8800 | 8.5034 | 11.8853 | 11.8977 | 11.9643 |
| (0.333, 0, −0.333) | 7.7282 | 7.8802 | 8.5031 | 11.8769 | 11.8933 | 11.9899 |
| (0.333, 0.167, −0.167) | 7.7280 | 7.8801 | 8.5030 | 11.8418 | 11.8550 | 11.9526 |
| (0.5, 0.333, 0) | 7.7295 | 7.8822 | 8.5028 | 11.8830 | 11.8920 | 11.9508 |
| (0.333, −0.167, −0.167) | 7.7278 | 7.8803 | 8.5027 | 11.8542 | 11.8688 | 11.9648 |
| (0.5, 0.167, 0.5) | 7.7249 | 7.8776 | 8.5023 | 11.8826 | 11.8971 | 12.0007 |
| (0.333, 0, 0.333) | 7.7282 | 7.8802 | 8.5022 | 11.8526 | 11.8670 | 12.0045 |
| (0.333, 0.167, 0.167) | 7.7279 | 7.8801 | 8.5021 | 11.8468 | 11.8612 | 11.9500 |
| (0.333, −0.167, 0.167) | 7.7277 | 7.8803 | 8.5020 | 11.8336 | 11.8466 | 11.9611 |
| (0.333, 0.167, 0) | 7.7289 | 7.8807 | 8.5015 | 11.8324 | 11.8451 | 11.9283 |
| (0.333, −0.167, 0) | 7.7288 | 7.8809 | 8.5014 | 11.8314 | 11.8439 | 11.9395 |
| (0.5, 0.167, −0.333) | 7.7263 | 7.8790 | 8.5010 | 11.8727 | 11.8867 | 12.0015 |
| (0.5, 0.167, 0.333) | 7.7262 | 7.8789 | 8.5009 | 11.8823 | 11.8973 | 11.9984 |
| (0.5, 0, 0.5) | 7.7282 | 7.8791 | 8.5006 | 11.8869 | 11.8995 | 11.9910 |
| (0.333, 0, −0.167) | 7.7286 | 7.8806 | 8.5005 | 11.8418 | 11.8564 | 11.9574 |
| (0.333, 0, 0.167) | 7.7285 | 7.8806 | 8.4996 | 11.8275 | 11.8416 | 11.9589 |
| (0.5, 0, 0.333) | 7.7290 | 7.8804 | 8.4990 | 11.8798 | 11.8938 | 11.9983 |
| (0.333, 0, 0) | 7.7287 | 7.8805 | 8.4987 | 11.8158 | 11.8294 | 11.9296 |
| (0.5, 0.167, −0.167) | 7.7290 | 7.8814 | 8.4985 | 11.8474 | 11.8592 | 11.9526 |
| (0.5, 0.167, 0.167) | 7.7289 | 7.8813 | 8.4984 | 11.8599 | 11.8732 | 11.9532 |
| (0.5, 0.167, 0) | 7.7304 | 7.8825 | 8.4972 | 11.8382 | 11.8494 | 11.9269 |
| (0.5, 0, 0.167) | 7.7303 | 7.8821 | 8.4959 | 11.8416 | 11.8547 | 11.9501 |
| (0.5, 0, 0) | 7.7308 | 7.8825 | 8.4944 | 11.8189 | 11.8312 | 11.9197 |

BoltzTraP2 returned 8.5216 eV for the valence band's top and 11.7812 eV for the conduction band's bottom. Their difference is a gap of 3.260 eV, against 0.400 eV in the run that relaxed the cell, which had rVV10 and other settings, and no Hubbard term. The gap is left as it is, with no hybrid's correction.

A series can swing between its points, so 32 further k-points beside the edges were calculated and kept out of the fit:

| k | V1 calculated | V1 fitted | C1 calculated | C1 fitted |
| --- | --- | --- | --- | --- |
| (0.005, −0.012, −0.007) | 8.5121 | 8.5121 | 11.7936 | 11.7936 |
| (−0.026, −0.009, 0.019) | 8.5120 | 8.5120 | 11.7940 | 11.7941 |
| (−0.016, 0.032, −0.047) | 8.5122 | 8.5122 | 11.7938 | 11.7939 |
| (−0.068, 0.059, 0.038) | 8.5117 | 8.5116 | 11.7989 | 11.7988 |
| (0.005, 0.322, −0.007) | 8.5190 | 8.5190 | 11.8106 | 11.8107 |
| (−0.026, 0.325, 0.019) | 8.5189 | 8.5189 | 11.8117 | 11.8118 |
| (−0.016, 0.365, −0.047) | 8.5200 | 8.5200 | 11.8110 | 11.8110 |
| (−0.068, 0.392, 0.038) | 8.5198 | 8.5198 | 11.8159 | 11.8159 |
| (0.005, 0.322, −0.341) | 8.5193 | 8.5193 | 11.7992 | 11.7991 |
| (−0.026, 0.325, −0.315) | 8.5191 | 8.5192 | 11.7997 | 11.7997 |
| (−0.016, 0.365, −0.38) | 8.5199 | 8.5199 | 11.7943 | 11.7946 |
| (−0.068, 0.392, −0.295) | 8.5196 | 8.5196 | 11.8003 | 11.8003 |
| (0.005, 0.488, −0.007) | 8.5216 | 8.5216 | 11.8134 | 11.8135 |
| (−0.026, 0.491, 0.019) | 8.5215 | 8.5215 | 11.8138 | 11.8138 |
| (−0.016, −0.468, −0.047) | 8.5214 | 8.5214 | 11.8135 | 11.8136 |
| (−0.068, −0.441, 0.038) | 8.5206 | 8.5206 | 11.8157 | 11.8157 |
| (0.005, 0.488, 0.159) | 8.5213 | 8.5214 | 11.8075 | 11.8074 |
| (−0.026, 0.491, 0.185) | 8.5212 | 8.5213 | 11.8044 | 11.8043 |
| (−0.016, −0.468, 0.12) | 8.5214 | 8.5214 | 11.8089 | 11.8088 |
| (−0.068, −0.441, 0.205) | 8.5204 | 8.5205 | 11.8025 | 11.8025 |
| (0.005, 0.488, 0.326) | 8.5210 | 8.5210 | 11.7916 | 11.7915 |
| (−0.026, 0.491, 0.352) | 8.5209 | 8.5209 | 11.7882 | 11.7882 |
| (−0.016, −0.468, 0.286) | 8.5210 | 8.5210 | 11.7935 | 11.7935 |
| (−0.068, −0.441, 0.371) | 8.5202 | 8.5202 | 11.7884 | 11.7887 |
| (0.005, 0.488, 0.493) | 8.5208 | 8.5209 | 11.7813 | 11.7813 |
| (−0.026, 0.491, −0.481) | 8.5207 | 8.5208 | 11.7817 | 11.7818 |
| (−0.016, −0.468, 0.453) | 8.5208 | 8.5208 | 11.7823 | 11.7826 |
| (−0.068, −0.441, −0.462) | 8.5200 | 8.5200 | 11.7892 | 11.7896 |
| (0.171, 0.488, 0.493) | 8.5172 | 8.5171 | 11.7974 | 11.7975 |
| (0.14, 0.491, −0.481) | 8.5183 | 8.5183 | 11.7916 | 11.7916 |
| (0.15, −0.468, 0.453) | 8.5178 | 8.5178 | 11.7963 | 11.7964 |
| (0.099, −0.441, −0.462) | 8.5193 | 8.5193 | 11.7894 | 11.7896 |

Over all the bands, weighted by how near each level is to its edge, the root mean square miss is 0.4 meV. The series doesn't overshoot the calculated edges.

### Valleys and band edges

A valley is a minimum of a band's distance from the gap. Minima with a barrier of under 15 meV between them count as one valley, which is placed at a point of symmetry if it holds one, and its depth is that of its lowest point. These lie within 0.3 eV of their edge. Copies are those that symmetry makes, less any that are joined in that way, and more copies or bands hold more carriers at the same energy. Each band here holds one electron to a cell, since the two spins are counted apart.

| Carriers | k | Depth (eV) | Copies | Bands |
| --- | --- | --- | --- | --- |
| holes | (0, 0.5, 0) | 0.000 | 1 | 1 |
| electrons | (0, 0.5, 0.5) | 0.000 | 1 | 1 |
| electrons | (0, 0.5, 0.5) | 0.022 | 1 | 1 |
| electrons | (0, 0.5, 0.5) | 0.131 | 1 | 1 |
| electrons | (0.5, 0, 0) | 0.139 | 1 | 1 |
| electrons | (0.233, 0.375, 0.396) | 0.232 | 1 | 2 |
| electrons | (0.5, 0.5, 0.5) | 0.299 | 1 | 1 |

The highest valence band is 0.03 eV wide among the calculated points, and the lowest conduction band 0.13 eV.

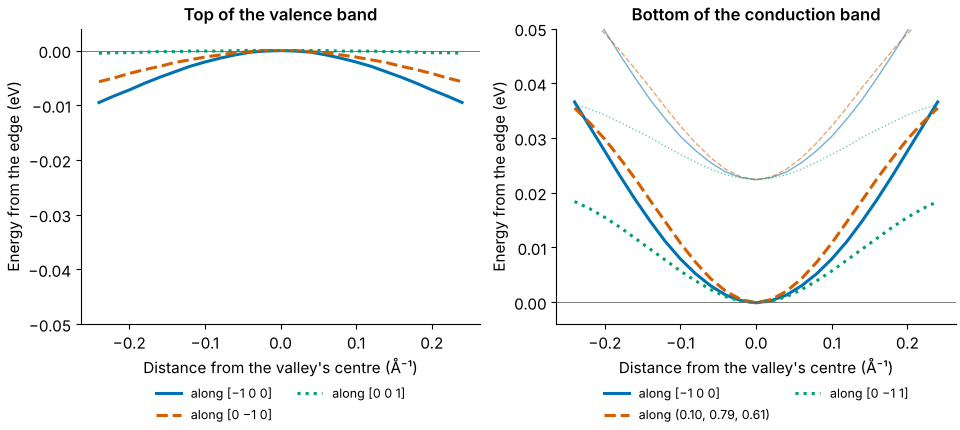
The interpolated bands of Ce3Sc5Al8O24 (F3) near each edge, in r²SCAN+U, along the three principal axes of that side's conductivity. Thick lines are the band at the edge, and thin ones any of the next three that come into view. The two panels have their own scales.

The band at the holes' edge, in eV from that edge, through k = (0, 0.5, 0):

| Distance (Å⁻¹) | Along [−1 0 0] | Along [0 −1 0] | Along [0 0 1] |
| --- | --- | --- | --- |
| −0.24 | −0.0095 | −0.0057 | −0.0005 |
| −0.22 | −0.0083 | −0.0050 | −0.0004 |
| −0.20 | −0.0072 | −0.0042 | −0.0004 |
| −0.18 | −0.0060 | −0.0035 | −0.0003 |
| −0.16 | −0.0049 | −0.0029 | −0.0002 |
| −0.14 | −0.0039 | −0.0022 | −0.0002 |
| −0.12 | −0.0029 | −0.0017 | −0.0001 |
| −0.10 | −0.0021 | −0.0012 | −0.0001 |
| −0.08 | −0.0014 | −0.0008 | −0.0001 |
| −0.06 | −0.0008 | −0.0004 | 0.0000 |
| −0.04 | −0.0003 | −0.0002 | 0.0000 |
| −0.02 | −0.0001 | 0.0000 | 0.0000 |
| 0.00 | 0.0000 | 0.0000 | 0.0000 |
| 0.02 | −0.0001 | 0.0000 | 0.0000 |
| 0.04 | −0.0003 | −0.0002 | 0.0000 |
| 0.06 | −0.0008 | −0.0004 | 0.0000 |
| 0.08 | −0.0014 | −0.0008 | −0.0001 |
| 0.10 | −0.0021 | −0.0012 | −0.0001 |
| 0.12 | −0.0029 | −0.0017 | −0.0001 |
| 0.14 | −0.0039 | −0.0022 | −0.0002 |
| 0.16 | −0.0049 | −0.0029 | −0.0002 |
| 0.18 | −0.0060 | −0.0035 | −0.0003 |
| 0.20 | −0.0072 | −0.0042 | −0.0004 |
| 0.22 | −0.0083 | −0.0050 | −0.0004 |
| 0.24 | −0.0095 | −0.0057 | −0.0005 |

Its rise is its mean move away from the gap at ±0.04 Å⁻¹, and a parabola has m/mₑ = 3.81 eV Å² × k² over that rise. These masses are the fitted series' at this one point, and the next section's average over all the warm carriers. A rise that is smaller than the fit's miss of 0.4 meV gives only a rough one.

| Along | Rise (meV) | Mass (mₑ) |
| --- | --- | --- |
| [−1 0 0] | 0.30 | 20 |
| [0 −1 0] | 0.20 | flat |
| [0 0 1] | 0.00 | flat |

The band at the electrons' edge, in eV from that edge, through k = (0, 0.5, 0.5):

| Distance (Å⁻¹) | Along [−1 0 0] | Along (0.10, 0.79, 0.61) | Along [0 −1 1] |
| --- | --- | --- | --- |
| −0.24 | 0.0366 | 0.0355 | 0.0184 |
| −0.22 | 0.0321 | 0.0328 | 0.0171 |
| −0.20 | 0.0276 | 0.0298 | 0.0155 |
| −0.18 | 0.0231 | 0.0263 | 0.0137 |
| −0.16 | 0.0188 | 0.0226 | 0.0117 |
| −0.14 | 0.0148 | 0.0186 | 0.0097 |
| −0.12 | 0.0111 | 0.0147 | 0.0077 |
| −0.10 | 0.0079 | 0.0108 | 0.0057 |
| −0.08 | 0.0052 | 0.0073 | 0.0039 |
| −0.06 | 0.0030 | 0.0043 | 0.0023 |
| −0.04 | 0.0013 | 0.0020 | 0.0010 |
| −0.02 | 0.0003 | 0.0005 | 0.0002 |
| 0.00 | −0.0001 | −0.0001 | −0.0001 |
| 0.02 | 0.0003 | 0.0005 | 0.0002 |
| 0.04 | 0.0013 | 0.0020 | 0.0010 |
| 0.06 | 0.0030 | 0.0043 | 0.0023 |
| 0.08 | 0.0052 | 0.0073 | 0.0039 |
| 0.10 | 0.0079 | 0.0108 | 0.0057 |
| 0.12 | 0.0111 | 0.0147 | 0.0077 |
| 0.14 | 0.0148 | 0.0186 | 0.0097 |
| 0.16 | 0.0188 | 0.0226 | 0.0117 |
| 0.18 | 0.0231 | 0.0263 | 0.0137 |
| 0.20 | 0.0276 | 0.0298 | 0.0155 |
| 0.22 | 0.0321 | 0.0328 | 0.0171 |
| 0.24 | 0.0366 | 0.0355 | 0.0184 |

Its rises and masses are found in the same way.

| Along | Rise (meV) | Mass (mₑ) |
| --- | --- | --- |
| [−1 0 0] | 1.40 | 4.4 |
| (0.10, 0.79, 0.61) | 2.10 | 2.9 |
| [0 −1 1] | 1.10 | 5.5 |

### Effective masses

The mass that counts for conduction averages over every valley and band that the carriers occupy. With one time τ between collisions, σ = ne²τ/m, so the calculated σ/τ and n give the tensor 1/m without any knowledge of τ.

For holes at 300 K, BoltzTraP2 returned these densities and conductivities, with σ/τ in 10¹⁶ S/(m s):

| Fermi level into the band (eV) | Holes per cm³ | xx | xy | xz | yy | yz | zz |
| --- | --- | --- | --- | --- | --- | --- | --- |
| −0.310 | 1.01×10¹⁶ | 0.0002 | 0.0000 | 0.0000 | 0.0001 | 0.0000 | 0.0000 |
| −0.290 | 2.18×10¹⁶ | 0.0005 | 0.0000 | 0.0000 | 0.0001 | 0.0000 | 0.0000 |
| −0.270 | 4.73×10¹⁶ | 0.0011 | 0.0000 | 0.0000 | 0.0003 | 0.0000 | 0.0000 |
| −0.250 | 1.03×10¹⁷ | 0.0023 | 0.0000 | 0.0000 | 0.0007 | 0.0000 | 0.0001 |
| −0.230 | 2.22×10¹⁷ | 0.0049 | 0.0000 | 0.0000 | 0.0015 | 0.0000 | 0.0002 |
| −0.210 | 4.82×10¹⁷ | 0.0107 | 0.0000 | 0.0000 | 0.0033 | 0.0000 | 0.0004 |
| −0.190 | 1.04×10¹⁸ | 0.0232 | 0.0000 | 0.0001 | 0.0071 | 0.0000 | 0.0008 |
| −0.170 | 2.26×10¹⁸ | 0.0502 | 0.0000 | 0.0002 | 0.0153 | −0.0001 | 0.0018 |
| −0.150 | 4.90×10¹⁸ | 0.1086 | 0.0000 | 0.0005 | 0.0331 | −0.0002 | 0.0040 |
| −0.130 | 1.06×10¹⁹ | 0.2342 | 0.0001 | 0.0010 | 0.0715 | −0.0005 | 0.0086 |
| −0.110 | 2.28×10¹⁹ | 0.5027 | 0.0002 | 0.0021 | 0.1534 | −0.0010 | 0.0184 |
| −0.090 | 4.90×10¹⁹ | 1.0665 | 0.0004 | 0.0046 | 0.3256 | −0.0022 | 0.0392 |

Between those rows, the 1.0×10¹⁷ holes per cm³ of a net doping of 10¹⁷ have this σ/τ, in the same unit:

```
    0.002220     0.000001     0.000009
    0.000001     0.000678    -0.000005
    0.000009    -0.000005     0.000081
```

Dividing by ne²/mₑ = 0.2818, also in that unit, gives 1/m in 1/mₑ:

```
    0.00788     0.00000     0.00003
    0.00000     0.00240    -0.00002
    0.00003    -0.00002     0.00029
```

Its principal masses are over 30 along [1 0 0], over 30 along [0 1 0] and over 30 along [0 0 1]. The conductivity mass of grains side by side is their harmonic mean, 284 mₑ, which says only that the band is flat and its carriers are localised. The Fermi level lies 0.251 eV from the edge, inside the gap, where one parabolic band of free electrons would hold 1.54×10¹⁵ per cm³. The density-of-states mass is therefore (1.00×10¹⁷/1.54×10¹⁵)^(2/3) = 16.1 mₑ.

With four different tenths of the k-points left out of the fit, though never the two at the edges, the conductivity mass is 283.8, 284.0, 284.0 and 283.8. Its largest change, 0.26 mₑ, is taken as the error from the sampling.

For electrons at 300 K, BoltzTraP2 returned these densities and conductivities, with σ/τ in 10¹⁶ S/(m s):

| Fermi level into the band (eV) | Electrons per cm³ | xx | xy | xz | yy | yz | zz |
| --- | --- | --- | --- | --- | --- | --- | --- |
| −0.280 | 1.32×10¹⁶ | 0.0038 | −0.0002 | 0.0000 | 0.0018 | 0.0007 | 0.0014 |
| −0.260 | 2.86×10¹⁶ | 0.0082 | −0.0003 | −0.0001 | 0.0039 | 0.0015 | 0.0031 |
| −0.240 | 6.20×10¹⁶ | 0.0177 | −0.0008 | −0.0001 | 0.0084 | 0.0033 | 0.0066 |
| −0.220 | 1.34×10¹⁷ | 0.0384 | −0.0016 | −0.0003 | 0.0182 | 0.0071 | 0.0144 |
| −0.200 | 2.91×10¹⁷ | 0.0833 | −0.0036 | −0.0007 | 0.0395 | 0.0154 | 0.0312 |
| −0.180 | 6.31×10¹⁷ | 0.1805 | −0.0077 | −0.0014 | 0.0856 | 0.0334 | 0.0676 |
| −0.160 | 1.37×10¹⁸ | 0.3912 | −0.0167 | −0.0031 | 0.1854 | 0.0723 | 0.1465 |
| −0.140 | 2.96×10¹⁸ | 0.8472 | −0.0362 | −0.0067 | 0.4014 | 0.1566 | 0.3173 |
| −0.120 | 6.42×10¹⁸ | 1.8329 | −0.0781 | −0.0144 | 0.8679 | 0.3387 | 0.6865 |
| −0.100 | 1.39×10¹⁹ | 3.9565 | −0.1682 | −0.0300 | 1.8717 | 0.7308 | 1.4818 |
| −0.080 | 2.99×10¹⁹ | 8.4995 | −0.3594 | −0.0601 | 4.0124 | 1.5681 | 3.1829 |
| −0.060 | 6.39×10¹⁹ | 18.0754 | −0.7554 | −0.1079 | 8.4963 | 3.3266 | 6.7677 |

Between those rows, the 1.0×10¹⁷ electrons per cm³ of a net doping of 10¹⁷ have this σ/τ, in the same unit:

```
    0.028603    -0.001222    -0.000230
   -0.001222     0.013556     0.005289
   -0.000230     0.005289     0.010714
```

Dividing by ne²/mₑ = 0.2818, also in that unit, gives 1/m in 1/mₑ:

```
    0.10150    -0.00434    -0.00082
   -0.00434     0.04811     0.01877
   -0.00082     0.01877     0.03802
```

Its principal masses are 9.8 along [1 0 0], 16 along (0.10, 0.79, 0.61) and over 30 along [0 −1 1]. The conductivity mass of grains side by side is their harmonic mean, 16.0 mₑ. The Fermi level lies 0.228 eV from the edge, inside the gap, where one parabolic band of free electrons would hold 3.76×10¹⁵ per cm³. The density-of-states mass is therefore (1.00×10¹⁷/3.76×10¹⁵)^(2/3) = 8.91 mₑ.

With four different tenths of the k-points left out of the fit, though never the two at the edges, the conductivity mass is 16.00, 16.07, 16.04 and 15.99. Its largest change, 0.080 mₑ, is taken as the error from the sampling. BoltzTraP2's four fits and sums, for both carriers, took 37 s on 4 CPUs (AMD EPYC).

Hotter carriers reach further from the edge, where a band is no longer a parabola and other valleys begin:

| Carriers | T (K) | Lightest | Middle | Heaviest | Conductivity mass | Density-of-states mass |
| --- | --- | --- | --- | --- | --- | --- |
| holes | 300 | over 30 | over 30 | over 30 | over 30 | 16.1 |
| holes | 600 | over 30 | over 30 | over 30 | over 30 | 9.28 |
| holes | 900 | over 30 | over 30 | over 30 | over 30 | 6.49 |
| electrons | 300 | 9.81 | 16.1 | over 30 | 16.0 | 8.91 |
| electrons | 600 | 18.2 | 27.2 | over 30 | 27.8 | 8.76 |
| electrons | 900 | 28.5 | over 30 | over 30 | over 30 | 8.26 |

### The undoped crystal

A band holds carriers as N = 2(m kT/2πħ²)^(3/2) levels at its edge would, with m the density-of-states mass above. Heat then excites nᵢ = √(N_c N_v) exp(−E_g/2kT) of each kind. The gap is 3.260 eV, as these bands have it, and is kept at its value for atoms at rest.

| T (K) | N_c (per cm³) | N_v (per cm³) | E_g/2kT | nᵢ (per cm³) | Fermi level above the valence top (eV) |
| --- | --- | --- | --- | --- | --- |
| 300 | 6.67×10²⁰ | 1.63×10²¹ | 63.04 | 4.35×10⁻⁷ | 1.641 |
| 600 | 1.84×10²¹ | 2.00×10²¹ | 31.52 | 3.92×10⁷ | 1.632 |
| 900 | 3.10×10²¹ | 2.16×10²¹ | 21.01 | 1.93×10¹² | 1.616 |

### Limits

A mass's error bar is its largest change when a tenth of the k-points is left out of the fit. That covers the sampling alone, and not the functional or the model. Spin–orbit coupling is left out of F3-2, though heavy elements make up much of a band edge in the run that relaxed the cell, so that side's mass is uncertain. Spin–orbit coupling is left out, though it's strong in the open f shell of Ce. So the moments are of spin alone, and wherever f states carry the current these values may be off by far more than their error bars. Any open shell's filling is the one in which the run settled, and wasn't compared with others. No Boltzmann mobility is given. Moments that heat has disordered would scatter the carriers and change their bands, which this calculation leaves out. Whether the crystal can be doped is a question for its defects.

Further known sources of error: the choice of spin order or orbital filling.

## Thermoelectric transport in Ce3Sc5Al8O24 (F3)

The bands are VASP's, in r²SCAN, with a Hubbard U where the polymorph has one.

The values are those of state F3-2, which stands for the polymorph. The bands, and any rates of scattering, are those of the calculation of the carriers.

### From the bands alone

The Seebeck coefficient S is the mean entropy that a carrier takes with it, over its charge. It depends on how the time between collisions changes with energy, and not on its size, so with few carriers, all of one kind, the bands nearly settle it. Rigid bands are filled to each doping. Two simple models show how much it hangs on the scattering: one time for all carriers, and a rate in proportion to the density of states, as sound waves give. σ/τ is the conductivity for each second of that one time. A mean S is tr(σS)/tr σ, in which each direction counts by its conductivity, so off-diagonal terms can put it outside the three entries shown. The second model's rate can turn the sign of S, which is that model's doing and no prediction. Where heat excites about as many carriers as the doping gives, electrons and holes cancel in S, which then hangs on the gap and on the ratio of their times.

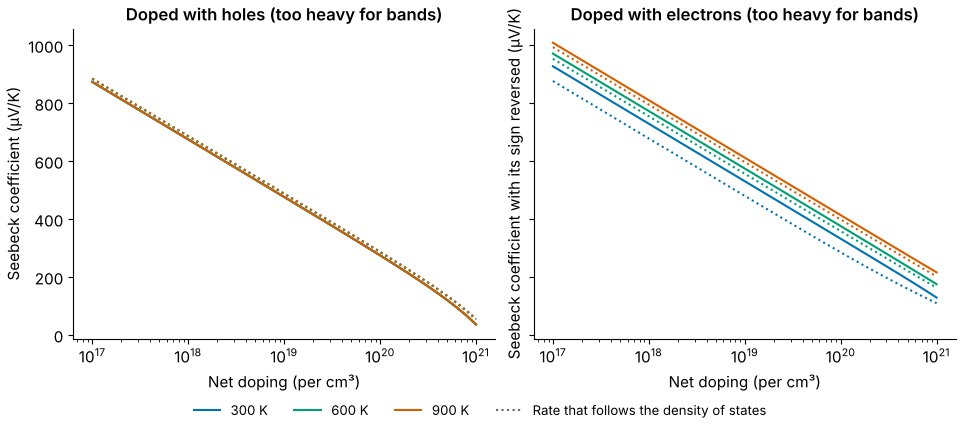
The Seebeck coefficient of Ce3Sc5Al8O24 (F3) from its bands alone, for grains side by side. Solid lines give every carrier the same time between collisions, and dotted ones a rate of scattering in proportion to the density of states. Where the carriers are too heavy for bands, the values are only formal.

With holes, which are too heavy for band transport, so that these are formal values, BoltzTraP2's sums give the following, with S in μV/K:

| T (K) | Net doping per cm³ | Fermi level into the band (eV) | S xx | S yy | S zz | Mean S | Mean S in the second model | σ/τ (S/(m s)) |
| --- | --- | --- | --- | --- | --- | --- | --- | --- |
| 300 | 10¹⁷ | −0.251 | +873 | +874 | +889 | +874 | +885 | 9.93×10¹² |
| 300 | 3×10¹⁷ | −0.222 | +778 | +779 | +794 | +779 | +790 | 2.98×10¹³ |
| 300 | 10¹⁸ | −0.191 | +674 | +675 | +690 | +675 | +686 | 9.93×10¹³ |
| 300 | 3×10¹⁸ | −0.163 | +580 | +581 | +596 | +580 | +592 | 2.98×10¹⁴ |
| 300 | 10¹⁹ | −0.131 | +476 | +477 | +492 | +476 | +488 | 9.89×10¹⁴ |
| 300 | 3×10¹⁹ | −0.103 | +380 | +381 | +396 | +381 | +392 | 2.94×10¹⁵ |
| 300 | 10²⁰ | −0.071 | +274 | +275 | +290 | +275 | +287 | 9.54×10¹⁵ |
| 300 | 3×10²⁰ | −0.040 | +172 | +174 | +188 | +173 | +186 | 2.63×10¹⁶ |
| 300 | 10²¹ | +0.001 | +36 | +38 | +52 | +37 | +56 | 6.03×10¹⁶ |
| 600 | 10¹⁷ | −0.512 | +873 | +874 | +881 | +874 | +885 | 5.04×10¹² |
| 600 | 3×10¹⁷ | −0.455 | +778 | +779 | +787 | +779 | +790 | 1.51×10¹³ |
| 600 | 10¹⁸ | −0.393 | +675 | +676 | +683 | +675 | +686 | 5.04×10¹³ |
| 600 | 3×10¹⁸ | −0.336 | +580 | +581 | +588 | +580 | +592 | 1.51×10¹⁴ |
| 600 | 10¹⁹ | −0.274 | +476 | +477 | +484 | +476 | +488 | 5.02×10¹⁴ |
| 600 | 3×10¹⁹ | −0.217 | +381 | +381 | +389 | +381 | +392 | 1.50×10¹⁵ |
| 600 | 10²⁰ | −0.153 | +274 | +275 | +282 | +275 | +286 | 4.85×10¹⁵ |
| 600 | 3×10²⁰ | −0.092 | +172 | +173 | +180 | +173 | +185 | 1.33×10¹⁶ |
| 600 | 10²¹ | −0.009 | +36 | +37 | +44 | +36 | +54 | 3.06×10¹⁶ |
| 900 | 10¹⁷ | −0.774 | +873 | +874 | +879 | +873 | +885 | 3.38×10¹² |
| 900 | 3×10¹⁷ | −0.689 | +778 | +779 | +784 | +779 | +791 | 1.01×10¹³ |
| 900 | 10¹⁸ | −0.595 | +675 | +675 | +681 | +675 | +687 | 3.38×10¹³ |
| 900 | 3×10¹⁸ | −0.510 | +580 | +581 | +586 | +580 | +592 | 1.01×10¹⁴ |
| 900 | 10¹⁹ | −0.417 | +476 | +477 | +482 | +476 | +488 | 3.36×10¹⁴ |
| 900 | 3×10¹⁹ | −0.331 | +381 | +381 | +387 | +381 | +393 | 1.00×10¹⁵ |
| 900 | 10²⁰ | −0.235 | +274 | +275 | +280 | +275 | +287 | 3.24×10¹⁵ |
| 900 | 3×10²⁰ | −0.143 | +172 | +173 | +178 | +173 | +186 | 8.93×10¹⁵ |
| 900 | 10²¹ | −0.020 | +36 | +37 | +43 | +36 | +56 | 2.04×10¹⁶ |

With four different tenths of the k-points left out of the fit, the mean S at 300 K and 10¹⁹ holes per cm³ is +476.4, +476.4, +476.4 and +476.4.

With electrons, which are too heavy for band transport, so that these are formal values, BoltzTraP2's sums give the following, with S in μV/K:

| T (K) | Net doping per cm³ | Fermi level into the band (eV) | S xx | S yy | S zz | Mean S | Mean S in the second model | σ/τ (S/(m s)) |
| --- | --- | --- | --- | --- | --- | --- | --- | --- |
| 300 | 10¹⁷ | −0.228 | −928 | −919 | −941 | −928 | −877 | 1.76×10¹⁴ |
| 300 | 3×10¹⁷ | −0.199 | −833 | −825 | −846 | −833 | −782 | 5.29×10¹⁴ |
| 300 | 10¹⁸ | −0.168 | −729 | −721 | −743 | −729 | −678 | 1.76×10¹⁵ |
| 300 | 3×10¹⁸ | −0.140 | −635 | −626 | −648 | −634 | −584 | 5.28×10¹⁵ |
| 300 | 10¹⁹ | −0.108 | −531 | −523 | −544 | −531 | −480 | 1.76×10¹⁶ |
| 300 | 3×10¹⁹ | −0.080 | −436 | −428 | −450 | −436 | −386 | 5.25×10¹⁶ |
| 300 | 10²⁰ | −0.048 | −332 | −325 | −346 | −332 | −285 | 1.72×10¹⁷ |
| 300 | 3×10²⁰ | −0.018 | −235 | −232 | −251 | −237 | −197 | 4.96×10¹⁷ |
| 300 | 10²¹ | +0.021 | −123 | −131 | −146 | −129 | −109 | 1.43×10¹⁸ |
| 600 | 10¹⁷ | −0.508 | −954 | −986 | −1003 | −971 | −953 | 1.01×10¹⁴ |
| 600 | 3×10¹⁷ | −0.451 | −859 | −891 | −908 | −877 | −859 | 3.04×10¹⁴ |
| 600 | 10¹⁸ | −0.389 | −756 | −787 | −804 | −773 | −755 | 1.01×10¹⁵ |
| 600 | 3×10¹⁸ | −0.332 | −661 | −693 | −709 | −678 | −660 | 3.04×10¹⁵ |
| 600 | 10¹⁹ | −0.270 | −557 | −589 | −606 | −574 | −557 | 1.01×10¹⁶ |
| 600 | 3×10¹⁹ | −0.212 | −462 | −494 | −511 | −480 | −462 | 3.03×10¹⁶ |
| 600 | 10²⁰ | −0.150 | −358 | −391 | −407 | −376 | −359 | 1.00×10¹⁷ |
| 600 | 3×10²⁰ | −0.091 | −262 | −296 | −313 | −281 | −265 | 2.91×10¹⁷ |
| 600 | 10²¹ | −0.021 | −152 | −194 | −211 | −175 | −163 | 8.74×10¹⁷ |
| 900 | 10¹⁷ | −0.802 | −983 | −1024 | −1044 | −1009 | −994 | 7.08×10¹³ |
| 900 | 3×10¹⁷ | −0.717 | −889 | −929 | −949 | −914 | −899 | 2.12×10¹⁴ |
| 900 | 10¹⁸ | −0.623 | −785 | −825 | −846 | −810 | −795 | 7.08×10¹⁴ |
| 900 | 3×10¹⁸ | −0.538 | −690 | −730 | −751 | −716 | −700 | 2.12×10¹⁵ |
| 900 | 10¹⁹ | −0.445 | −586 | −627 | −647 | −612 | −597 | 7.07×10¹⁵ |
| 900 | 3×10¹⁹ | −0.359 | −492 | −532 | −553 | −517 | −502 | 2.12×10¹⁶ |
| 900 | 10²⁰ | −0.265 | −388 | −428 | −449 | −414 | −398 | 7.01×10¹⁶ |
| 900 | 3×10²⁰ | −0.178 | −292 | −334 | −355 | −319 | −304 | 2.06×10¹⁷ |
| 900 | 10²¹ | −0.077 | −186 | −231 | −253 | −216 | −201 | 6.37×10¹⁷ |

With four different tenths of the k-points left out of the fit, the mean S at 300 K and 10¹⁹ electrons per cm³ is −530.8, −530.2, −530.4 and −530.7.

### Limits

The error bar on a Seebeck coefficient from the bands alone is its largest change when a tenth of the k-points is left out of the fit. That covers the sampling alone, and not the functional or the model. Spin–orbit coupling is left out of F3-2, though heavy elements make up much of a band edge in the run that relaxed the cell, so that side's mass is uncertain. U − J is 4.3 eV on Ce f, as fixed by matching HSE06's gap in this compound. The moments were started opposed, as in the lowest of the calculated orders, and the cell ended with 1.0 μB. That state is kept at every temperature. That parts the two spins' edges by 639 meV for holes and 22 meV for electrons. Once heat disorders the moments both spins would count alike, which can double a band's effective density of states and add up to (k/e) ln 2 to the size of its Seebeck coefficient. Spin–orbit coupling is left out, though it's strong in the open f shell of Ce. So the moments are of spin alone, and wherever f states carry the current these values may be off by far more than their error bars. Any open shell's filling is the one in which the run settled, and wasn't compared with others. No power factor is given. Moments that heat has disordered would scatter the carriers and change their bands, which this calculation leaves out. The holes are so heavy that they may hop, and the Seebeck coefficient of a band then doesn't apply. The electrons are so heavy that they may hop, and the Seebeck coefficient of a band then doesn't apply. The bands are taken as rigid, and as they are at 0 K. Whether the crystal can be doped so far, or survives these temperatures, isn't decided here.
